# Simulated properties of KGdAl8O14, polymorph S16

The nominal charges in KGdAl8O14 are K +1, Gd +3, Al +3 and O -2. A structure search gave the polymorphs and their orderings their names. “The learned potential” is the interatomic potential of that search. These logs supplement a report on the compound, whose other calculations supply the inputs that aren't derived here.

S16, an ordered state, as partly relaxed in r²SCAN+rVV10 with no U, in fractional coordinates:
Cm; a 5.436, b 15.527, c 6.103, α 90.0, β 116.0, γ 90.0
K 2a 0.636 0.000 0.266
Gd 2a 0.312 0.000 0.697
Al 4b 0.510 0.187 0.001
Al 4b 0.510 0.250 0.504
Al 4b 0.136 0.115 0.254
Al 4b 0.870 0.115 0.737
O 4b 0.377 0.258 0.742
O 4b 0.641 0.257 0.262
O 4b 0.504 0.130 0.507
O 4b 0.017 0.130 0.506
O 4b 0.248 0.119 0.995
O 4b 0.767 0.118 0.997
O 2a 0.156 0.000 0.304
O 2a 0.895 0.000 0.720
K has 11 O at 2.50–2.81 Å; Gd has 4 O at 2.17–2.53 Å; Al has 4 or 6 O at 1.77–2.00 Å.
By those neighbours, the K polyhedra share corners with one another and form chains; no two Gd share an anion; the Al polyhedra share corners and edges with one another and form a three-dimensional network. All the bonds between cations and anions together form a three-dimensional network.

A calculation below may use another cell or other axes, or relax the structure again.

## Charges and bonding of KGdAl8O14 in polymorph S16

It is one ordered structure, in space group Cm.

Bader's analysis divides space at the surfaces across which the electron density has no gradient, so that each nucleus has a basin. The basins were found in the density of all electrons, rebuilt from the projector-augmented waves, with the weights of Yu and Trinkle in critic2. The smooth valence density was then added up in them, since a grid can't resolve the cusps at the nuclei.

The cell has 24 atoms, and these vectors in Å, which fix the axes x, y and z and all fractional coordinates: a₁ = (5.4361, 0.0000, -0.0016); a₂ = (-2.6712, 0.0000, 5.4872); a₃ = (2.7180, -7.7633, -0.0008). The density is that of r²SCAN+rVV10 in VASP at 600 eV, on a 5×4×3 mesh of k-points, and is tabulated on a grid of 96×108×144 points. A Hubbard U − J of 4.4 eV on the f shell of Gd is added, as calculated in VASP for this composition, from linear response, and the structure is kept as it was relaxed, without a U and with the relaxation's own spins. The spins are parallel, as in the relaxation, which need not be the lowest order.

```
       N       E                     dE             d eps       ncg     rms          rms(c)
DAV:   1     0.228779238533E+04    0.22878E+04   -0.63525E+04 11600   0.193E+03
DAV:   2     0.144984547687E+03   -0.21428E+04   -0.19641E+04 15624   0.877E+02
DAV:   3    -0.280477266550E+03   -0.42546E+03   -0.40415E+03 16688   0.336E+02
DAV:   4    -0.314994912208E+03   -0.34518E+02   -0.33946E+02 18400   0.106E+02
DAV:   5    -0.316616945619E+03   -0.16220E+01   -0.16092E+01 19232   0.269E+01
DAV:   6    -0.316710458540E+03   -0.93513E-01   -0.93295E-01 21384   0.553E+00    0.625E+01
DAV:   7    -0.265445049760E+03    0.51265E+02   -0.20382E+01 18280   0.256E+01    0.414E+01
DAV:   8    -0.261630548443E+03    0.38145E+01   -0.14130E+01 20176   0.461E+01    0.419E+01
DAV:   9    -0.261511514695E+03    0.11903E+00   -0.31464E+00 19464   0.989E+00    0.563E+01
DAV:  10    -0.261188420840E+03    0.32309E+00   -0.17862E+00 20096   0.138E+01    0.903E+01
DAV:  11    -0.261166661697E+03    0.21759E-01   -0.12727E+00 17632   0.684E+00    0.247E+01
DAV:  12    -0.261252187558E+03   -0.85526E-01   -0.48185E-01 17432   0.959E+00    0.303E+01
DAV:  13    -0.261287118093E+03   -0.34931E-01   -0.11698E-01 18000   0.242E+00    0.271E+01
DAV:  14    -0.261283968109E+03    0.31500E-02   -0.18940E-02 20480   0.109E+00    0.215E+01
DAV:  15    -0.261283476195E+03    0.49191E-03   -0.55362E-03 19128   0.766E-01    0.142E+01
DAV:  16    -0.261284972891E+03   -0.14967E-02   -0.26490E-02 18200   0.193E+00    0.362E+00
DAV:  17    -0.261286353862E+03   -0.13810E-02   -0.99705E-03 20504   0.578E-01    0.671E+00
DAV:  18    -0.261286257292E+03    0.96570E-04   -0.83435E-04 20088   0.296E-01    0.498E+00
DAV:  19    -0.261286239615E+03    0.17677E-04   -0.35371E-04 20136   0.194E-01    0.355E+00
DAV:  20    -0.261286119392E+03    0.12022E-03   -0.64391E-04 18344   0.320E-01    0.648E-01
DAV:  21    -0.261286128968E+03   -0.95756E-05   -0.38946E-04 20424   0.187E-01    0.789E-01
DAV:  22    -0.261286134320E+03   -0.53522E-05   -0.71297E-05 14480   0.739E-02
   1 F= -.26128613E+03 E0= -.26128613E+03  d E =-.153599E-33  mag=     7.0000
```

This is critic2's table, with the atoms in order of atomic number. Volumes are in bohr³, each of 0.14818 Å³. The last column has the valence electrons in each basin, and the columns cp, ncp and mult, which label the sites, aren't used. Nor are Pop and Lap, the sums of the whole density and its Laplacian, which the cusps spoil.

```
* Integrated atomic properties
# Integrable properties 1 to 4
# Id   cp   ncp   Name  Z   mult     Volume            Pop             Lap          electrons
  1    1    1      O    8   --   8.04851501E+01  9.72122284E+00 -1.57488366E-01  7.69275332E+00
  2    2    2      O    8   --   8.23592891E+01  9.73071233E+00  1.92061486E-01  7.69082317E+00
  3    3    2      O    8   --   8.23532824E+01  9.74730683E+00 -3.67992335E-02  7.69076282E+00
  4    4    1      O    8   --   8.04953415E+01  9.74222803E+00 -6.03413681E-01  7.69287965E+00
  5    5    3      O    8   --   8.43649714E+01  9.66558036E+00  4.40918021E-01  7.64706753E+00
  6    6    4      O    8   --   8.10943296E+01  9.64495190E+00 -6.10604072E-01  7.63291636E+00
  7    7    3      O    8   --   8.42996475E+01  9.66461991E+00  6.12001850E-01  7.64624850E+00
  8    8    4      O    8   --   8.11381841E+01  9.64358907E+00 -3.91864534E-01  7.63341552E+00
  9    9    5      O    8   --   8.87366932E+01  9.66883666E+00  5.99142264E-01  7.64809666E+00
  10   10   6      O    8   --   9.18222808E+01  9.68595484E+00  8.24545113E-01  7.65739675E+00
  11   11   6      O    8   --   9.18005183E+01  9.71167578E+00  7.18157170E-02  7.65672852E+00
  12   12   5      O    8   --   8.87372199E+01  9.67259273E+00  6.48069997E-01  7.64841082E+00
  13   13   7      O    8   --   8.35013170E+01  9.62213027E+00  2.10857508E+00  7.52991481E+00
  14   14   8      O    8   --   8.57511601E+01  9.63444306E+00  2.23322478E+01  7.56663074E+00
  15   15   9      Al   13  --   2.47457019E+01  1.08146050E+01  2.32671614E-01  5.19676339E-01
  16   16   9      Al   13  --   2.47501092E+01  1.08129353E+01  9.34659040E-01  5.19729441E-01
  17   17   10     Al   13  --   2.07771896E+01  1.04287214E+01 -9.56525457E-01  4.89944944E-01
  18   18   10     Al   13  --   2.07659446E+01  1.04281945E+01 -9.75624629E-01  4.89719093E-01
  19   19   11     Al   13  --   2.19782161E+01  1.04349081E+01  2.33377836E-02  4.76123522E-01
  20   20   12     Al   13  --   2.14770433E+01  1.03894496E+01 -5.40219400E-01  4.78164798E-01
  21   21   12     Al   13  --   2.15386766E+01  1.03907734E+01 -2.31209171E-01  4.79279042E-01
  22   22   11     Al   13  --   2.19687457E+01  1.04348113E+01  8.91145321E-02  4.75945323E-01
  23   23   13     K    19  --   9.73550170E+01  1.85213921E+01 -2.07133111E+00  8.19874171E+00
  24   24   14     Gd   64  --   1.00191120E+02  6.11020039E+01 -2.25340806E+01  1.58386304E+01
------------------------------------------------------------------------------------------------
  Sum                            1.56248715E+03  2.99313639E+02 -7.02122804E-11  1.35000000E+02
```

critic2 took 4.1 s, reading the grids included, with 16 threads (AMD EPYC).

The basins hold 135.000 of the cell's 135 valence electrons, and fill 231.54 of its 231.54 Å³. An atom's charge is the valence count that the calculation gives it, less the electrons N in its basin. Its radius is that of a sphere of the basin's volume.

The moments are sums of VASP's spin density in soft-edged spheres round the atoms, as large as can be without overlapping (radii Gd 0.98 Å). They miss the spin between the spheres, so they can lie below VASP's projected moments.

| Site | Atoms | Fractional position | Valence | N | Charge (e) | Volume (Å³) | Radius (Å) | Moment in a sphere (μB) |
| --- | --- | --- | --- | --- | --- | --- | --- | --- |
| K | 1 | 0.364 0.734 0.000 | 9 | 8.199 | +0.801 | 14.43 | 1.51 | 0.00 |
| Gd | 1 | 0.688 0.303 0.000 | 18 | 15.839 | +2.161 | 14.85 | 1.52 | +6.87 |
| Al1 | 2 | 0.677 0.999 0.626 | 3 | 0.520 | +2.480 | 3.67 | 0.96 | 0.00, 0.00 |
| Al2 | 2 | 0.740 0.496 0.500 | 3 | 0.490 | +2.510 | 3.08 | 0.90 | 0.00, 0.00 |
| Al3 | 2 | 0.979 0.746 0.770 | 3 | 0.476 | +2.524 | 3.26 | 0.92 | 0.00, 0.00 |
| Al4 | 2 | 0.245 0.263 0.771 | 3 | 0.479 | +2.521 | 3.19 | 0.91 | 0.00, 0.00 |
| O1 | 2 | 0.881 0.258 0.484 | 6 | 7.693 | -1.693 | 11.93 | 1.42 | 0.00, 0.00 |
| O2 | 2 | 0.616 0.738 0.487 | 6 | 7.691 | -1.691 | 12.20 | 1.43 | 0.00, 0.00 |
| O3 | 2 | 0.626 0.493 0.740 | 6 | 7.647 | -1.647 | 12.50 | 1.44 | 0.00, 0.00 |
| O4 | 2 | 0.113 0.494 0.739 | 6 | 7.633 | -1.633 | 12.02 | 1.42 | -0.01, -0.01 |
| O5 | 2 | 0.871 0.005 0.763 | 6 | 7.648 | -1.648 | 13.15 | 1.46 | 0.00, 0.00 |
| O6 | 2 | 0.351 0.003 0.763 | 6 | 7.657 | -1.657 | 13.61 | 1.48 | 0.00, 0.00 |
| O7 | 1 | 0.844 0.696 0.000 | 6 | 7.530 | -1.530 | 12.37 | 1.43 | -0.02 |
| O8 | 1 | 0.105 0.280 0.000 | 6 | 7.567 | -1.567 | 12.71 | 1.45 | -0.01 |

For an error bar the charges were found again in r²SCAN+U with lighter settings: 500 eV, a 2×2×2 mesh, a grid of 80×90×120 points and no rVV10.

```
* Integrated atomic properties
# Integrable properties 1 to 4
# Id   cp   ncp   Name  Z   mult     Volume            Pop             Lap          electrons
  1    1    1      O    8   --   8.03758883E+01  9.72494219E+00  9.29184454E-01  7.69069052E+00
  2    2    2      O    8   --   8.22453201E+01  9.69428681E+00  7.23994329E-01  7.68867242E+00
  3    3    2      O    8   --   8.22388607E+01  9.69809775E+00  5.03736617E-01  7.68860893E+00
  4    4    1      O    8   --   8.03859477E+01  9.78899717E+00  1.47624704E-02  7.69082677E+00
  5    5    3      O    8   --   8.42742173E+01  9.67116826E+00  3.27387470E-01  7.64574150E+00
  6    6    4      O    8   --   8.10202520E+01  9.63809212E+00  1.79965850E+00  7.63199189E+00
  7    7    3      O    8   --   8.42036181E+01  9.66545938E+00  3.35570777E-01  7.64483258E+00
  8    8    4      O    8   --   8.10655390E+01  9.64043112E+00  2.42564636E-01  7.63254567E+00
  9    9    5      O    8   --   8.86291856E+01  9.63730309E+00  1.37524735E-02  7.64652584E+00
  10   10   6      O    8   --   9.17200213E+01  9.67516118E+00  1.14819691E+00  7.65571445E+00
  11   11   6      O    8   --   9.17084654E+01  9.67053862E+00  1.39832866E+00  7.65527119E+00
  12   12   5      O    8   --   8.86186523E+01  9.63764557E+00  9.09986716E-01  7.64660170E+00
  13   13   7      O    8   --   8.33578189E+01  9.54930697E+00  7.59490732E+00  7.52793503E+00
  14   14   8      O    8   --   8.57727810E+01  9.60734149E+00  1.98883339E+01  7.56978843E+00
  15   15   9      Al   13  --   2.49508680E+01  1.07493383E+01  1.31143870E+00  5.23135721E-01
  16   16   9      Al   13  --   2.49556839E+01  1.07449952E+01  1.71421553E-02  5.23196778E-01
  17   17   10     Al   13  --   2.08834543E+01  1.03819538E+01 -7.12751093E-01  4.92199958E-01
  18   18   10     Al   13  --   2.08742510E+01  1.03812402E+01 -7.66006785E-01  4.92084393E-01
  19   19   11     Al   13  --   2.21156187E+01  1.02997654E+01 -2.74224839E+00  4.78787119E-01
  20   20   12     Al   13  --   2.16106863E+01  1.02393477E+01 -1.48189215E+00  4.80931766E-01
  21   21   12     Al   13  --   2.16704419E+01  1.02278483E+01 -1.21426376E+00  4.81956676E-01
  22   22   11     Al   13  --   2.21067431E+01  1.03357261E+01 -2.86341095E+00  4.78621345E-01
  23   23   13     K    19  --   9.75147705E+01  2.17326438E+01 -6.54373984E+00  8.19980193E+00
  24   24   14     Gd   64  --   1.00188063E+02  6.81203345E+01 -2.08346331E+01  1.58335370E+01
------------------------------------------------------------------------------------------------
  Sum                            1.56248715E+03  3.08511965E+02 -4.38227232E-11  1.35000000E+02
```

critic2 took 2.6 s, reading the grids included, with 16 threads (AMD EPYC).

Then they were found with those settings in the hybrid HSE06, with no U.

```
       N       E                     dE             d eps       ncg     rms          rms(c)
DAV:   1    -0.232364076784E+03   -0.23236E+03   -0.31515E+00  2904   0.101E+01    0.442E+01
DAV:   2    -0.232384529025E+03   -0.20452E-01   -0.26339E-01  3776   0.313E+00    0.372E+01
DAV:   3    -0.232376288747E+03    0.82403E-02   -0.37709E-02  3616   0.117E+00    0.261E+01
DAV:   4    -0.232374497706E+03    0.17910E-02   -0.96979E-03  3496   0.532E-01    0.192E+01
DAV:   5    -0.232373666339E+03    0.83137E-03   -0.12450E-03  2280   0.208E-01    0.142E+01
DAV:   6    -0.232373163512E+03    0.50283E-03   -0.53310E-04  1872   0.160E-01    0.106E+01
DAV:   7    -0.232372914141E+03    0.24937E-03   -0.32318E-04  1568   0.139E-01    0.793E+00
DAV:   8    -0.232372796473E+03    0.11767E-03   -0.25453E-04  1432   0.125E-01    0.592E+00
DAV:   9    -0.232372745720E+03    0.50753E-04   -0.20208E-04  1424   0.117E-01    0.440E+00
DAV:  10    -0.232372727069E+03    0.18651E-04   -0.16364E-04  1344   0.101E-01    0.327E+00
DAV:  11    -0.232372722590E+03    0.44788E-05   -0.12080E-04  1360   0.915E-02    0.242E+00
DAV:  12    -0.232372724076E+03   -0.14861E-05   -0.92262E-05  1344   0.777E-02    0.179E+00
DAV:  13    -0.232372727463E+03   -0.33865E-05   -0.67096E-05  1360   0.686E-02    0.131E+00
DAV:  14    -0.232372731047E+03   -0.35842E-05   -0.49826E-05  1344   0.575E-02
   1 F= -.23237273E+03 E0= -.23237273E+03  d E =-.151065E-11  mag=     7.0000
```

```
* Integrated atomic properties
# Integrable properties 1 to 4
# Id   cp   ncp   Name  Z   mult     Volume            Pop             Lap          electrons
  1    1    1      O    8   --   8.02900555E+01  9.71789684E+00  9.26859429E-01  7.68366634E+00
  2    2    2      O    8   --   8.21554850E+01  9.68733335E+00  7.56569271E-01  7.68176264E+00
  3    3    2      O    8   --   8.21495551E+01  9.69114555E+00  5.18674386E-01  7.68170164E+00
  4    4    1      O    8   --   8.03004933E+01  9.78192830E+00  3.49316268E-02  7.68380405E+00
  5    5    3      O    8   --   8.42643740E+01  9.66826142E+00  3.91150747E-01  7.64308137E+00
  6    6    4      O    8   --   8.10196242E+01  9.63630618E+00  1.72956430E+00  7.63042644E+00
  7    7    3      O    8   --   8.41914791E+01  9.66252592E+00  3.01893777E-01  7.64214637E+00
  8    8    4      O    8   --   8.10644121E+01  9.63862988E+00  2.33432196E-01  7.63096406E+00
  9    9    5      O    8   --   8.85741142E+01  9.63352065E+00  2.53896563E-02  7.64302200E+00
  10   10   6      O    8   --   9.16664406E+01  9.67090953E+00  1.13520290E+00  7.65173932E+00
  11   11   6      O    8   --   9.16551121E+01  9.66630462E+00  1.36206696E+00  7.65131141E+00
  12   12   5      O    8   --   8.85591775E+01  9.63379833E+00  8.96803128E-01  7.64303477E+00
  13   13   7      O    8   --   8.34199248E+01  9.55405980E+00  7.50024350E+00  7.53328910E+00
  14   14   8      O    8   --   8.58325209E+01  9.61060801E+00  2.06534019E+01  7.57357409E+00
  15   15   9      Al   13  --   2.50902976E+01  1.07585849E+01  1.28955736E+00  5.31976630E-01
  16   16   9      Al   13  --   2.50952022E+01  1.07542424E+01  2.08436222E-02  5.32038043E-01
  17   17   10     Al   13  --   2.09798194E+01  1.03932681E+01 -7.34621697E-01  5.03008354E-01
  18   18   10     Al   13  --   2.09705840E+01  1.03925622E+01 -7.86730078E-01  5.02898796E-01
  19   19   11     Al   13  --   2.22285759E+01  1.03111463E+01 -2.70167280E+00  4.89629131E-01
  20   20   12     Al   13  --   2.17161882E+01  1.02508063E+01 -1.46603090E+00  4.91842852E-01
  21   21   12     Al   13  --   2.17766830E+01  1.02392894E+01 -1.19978827E+00  4.92855156E-01
  22   22   11     Al   13  --   2.22196928E+01  1.03471123E+01 -2.81160640E+00  4.89466691E-01
  23   23   13     K    19  --   9.74453312E+01  2.17258437E+01 -6.32625820E+00  8.19328867E+00
  24   24   14     Gd   64  --   9.98220060E+01  6.80862085E+01 -2.17498764E+01  1.57994717E+01
------------------------------------------------------------------------------------------------
  Sum                            1.56248715E+03  3.08512292E+02 -1.24451560E-11  1.35000000E+02
```

The error bar is the root of the sum of the squares of the two changes in each element's mean. It covers the settings and the choice between these two functionals, and not the choice of how to divide space.

| Element | First run (e) | Lighter settings (e) | HSE06 (e) | ± |
| --- | --- | --- | --- | --- |
| K | +0.801 | +0.800 | +0.807 | 0.007 |
| Gd | +2.161 | +2.166 | +2.200 | 0.034 |
| Al | +2.509 | +2.506 | +2.496 | 0.011 |
| O | -1.645 | -1.644 | -1.641 | 0.003 |

Hirshfeld's rule divides space otherwise. It shares the density at each point among the atoms in proportion to their free, neutral densities, and usually gives smaller charges. Here it was applied to the smooth valence density of the first run.

```
* Integrated atomic properties
# Integrable properties 1 to 4
# Id   cp   ncp   Name  Z   mult     Volume            Pop             Lap          electrons
  1    1    1      O    8   --   4.38217505E+01  8.27076343E+00 -3.47224308E+00  6.22393630E+00
  2    2    2      O    8   --   4.43497842E+01  8.27962772E+00 -3.47915913E+00  6.22206776E+00
  3    3    2      O    8   --   4.43497837E+01  8.29627595E+00 -3.47830720E+00  6.22206771E+00
  4    4    1      O    8   --   4.38217509E+01  8.29165022E+00 -3.47151545E+00  6.22393620E+00
  5    5    3      O    8   --   4.77393311E+01  8.32324161E+00 -3.26803097E+00  6.29260600E+00
  6    6    4      O    8   --   4.66390240E+01  8.31356852E+00 -3.27753563E+00  6.28988763E+00
  7    7    3      O    8   --   4.77393315E+01  8.32311562E+00 -3.26783774E+00  6.29260603E+00
  8    8    4      O    8   --   4.66390240E+01  8.31170738E+00 -3.27761873E+00  6.28988764E+00
  9    9    5      O    8   --   4.83124557E+01  8.30947311E+00 -3.26644267E+00  6.27469222E+00
  10   10   6      O    8   --   4.92292393E+01  8.31777168E+00 -3.25311079E+00  6.27430689E+00
  11   11   6      O    8   --   4.92292391E+01  8.34438309E+00 -3.25268566E+00  6.27430676E+00
  12   12   5      O    8   --   4.83124556E+01  8.31270480E+00 -3.26706103E+00  6.27469215E+00
  13   13   7      O    8   --   4.93063051E+01  8.43213883E+00 -2.97483466E+00  6.32627038E+00
  14   14   8      O    8   --   4.92946850E+01  8.40686608E+00 -3.02817181E+00  6.32492236E+00
  15   15   9      Al   13  --   8.83542478E+01  1.28341827E+01  4.62953705E+00  2.57596090E+00
  16   16   9      Al   13  --   8.83542475E+01  1.28324558E+01  4.62887787E+00  2.57596089E+00
  17   17   10     Al   13  --   7.18255680E+01  1.25917977E+01  5.04481716E+00  2.68101155E+00
  18   18   10     Al   13  --   7.18255682E+01  1.25915131E+01  5.04454371E+00  2.68101153E+00
  19   19   11     Al   13  --   8.10046609E+01  1.25920436E+01  5.16779457E+00  2.67229950E+00
  20   20   12     Al   13  --   7.91453984E+01  1.25631477E+01  5.13438802E+00  2.69241822E+00
  21   21   12     Al   13  --   7.91453977E+01  1.25632834E+01  5.13457137E+00  2.69241822E+00
  22   22   11     Al   13  --   8.10046615E+01  1.25921340E+01  5.16801890E+00  2.67229950E+00
  23   23   13     K    19  --   1.09223498E+02  1.89980073E+01  1.50569973E+00  8.63922161E+00
  24   24   14     Gd   64  --   1.53819742E+02  6.26217857E+01  4.57630616E+00  1.73112118E+01
------------------------------------------------------------------------------------------------
  Sum                            1.56248715E+03  2.99313639E+02  2.73567835E-11  1.35000000E+02
```

critic2 took 18.9 s, reading the grids included, with 16 threads (AMD EPYC).

| Element | Valence | Mean N | Hirshfeld charge (e) | Bader charge (e) |
| --- | --- | --- | --- | --- |
| K | 9 | 8.639 | +0.361 | +0.801 |
| Gd | 18 | 17.311 | +0.689 | +2.161 |
| Al | 3 | 2.655 | +0.345 | +2.509 |
| O | 6 | 6.272 | -0.272 | -1.645 |

The nominal charges are oxidation states that were assumed with the composition, and not calculated, so they need not be this structure's. Against them the mean Bader charges are K +0.80 for +1 (80%), Gd +2.16 for +3 (72%), Al +2.51 for +3 (84%) and O -1.65 for -2 (82%).

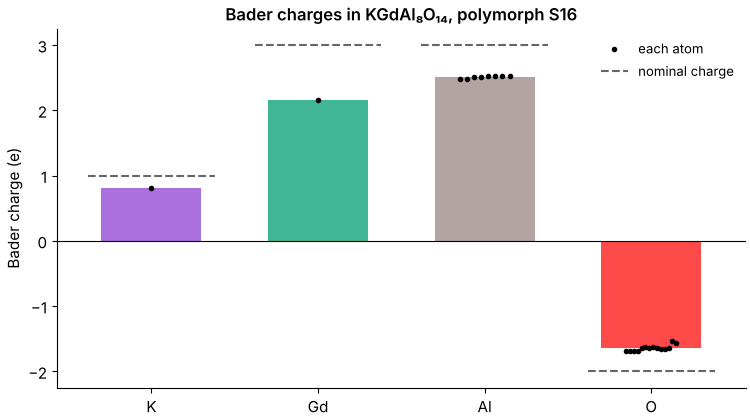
The Bader charge of each atom (dots) and each element's mean (bars), with the assumed nominal charges (dashed).

Neighbours are pairs with no third atom in the sphere that they span, and within 1.2 times either atom's nearest distance, with each distance scaled by the two covalent radii. A contact with under a fifth of the density of the densest one between the same elements is left out, as is one whose line dips twice. Along each pair's straight line the density of all electrons was interpolated, and its least value found. That lies close to the bond critical point of an unbent bond. It is low where closed shells touch, and higher where electrons are shared. Its place divides the distance into two radii.

| Pair | Distance (Å) | In the cell | Least density (e/Å³) | First radius (Å) | Second radius (Å) |
| --- | --- | --- | --- | --- | --- |
| Al1–O5 | 1.766 | 2 | 0.671 | 0.74 | 1.02 |
| Al1–O6 | 1.766 | 2 | 0.669 | 0.74 | 1.02 |
| Al4–O8 | 1.792 | 2 | 0.606 | 0.75 | 1.04 |
| Al1–O2 | 1.795 | 2 | 0.614 | 0.75 | 1.04 |
| Al1–O1 | 1.800 | 2 | 0.605 | 0.76 | 1.04 |
| Al3–O7 | 1.803 | 2 | 0.588 | 0.76 | 1.05 |
| Al2–O4 | 1.860 | 2 | 0.531 | 0.78 | 1.08 |
| Al2–O3 | 1.864 | 2 | 0.530 | 0.78 | 1.08 |
| Al4–O3 | 1.881 | 2 | 0.485 | 0.79 | 1.09 |
| Al2–O1 | 1.885 | 2 | 0.479 | 0.79 | 1.09 |
| Al2–O1 | 1.890 | 2 | 0.474 | 0.79 | 1.10 |
| Al2–O2 | 1.901 | 2 | 0.461 | 0.80 | 1.10 |
| Al2–O2 | 1.902 | 2 | 0.459 | 0.80 | 1.10 |
| Al4–O6 | 1.902 | 2 | 0.461 | 0.80 | 1.10 |
| Al4–O4 | 1.916 | 2 | 0.443 | 0.79 | 1.13 |
| Al3–O5 | 1.924 | 2 | 0.438 | 0.79 | 1.14 |
| Al3–O4 | 1.928 | 2 | 0.431 | 0.79 | 1.14 |
| Al3–O3 | 1.931 | 2 | 0.428 | 0.79 | 1.14 |
| Al3–O6 | 1.931 | 2 | 0.429 | 0.79 | 1.14 |
| Al4–O5 | 1.969 | 2 | 0.388 | 0.81 | 1.16 |
| Al4–O1 | 1.977 | 2 | 0.375 | 0.81 | 1.17 |
| Al3–O2 | 1.996 | 2 | 0.359 | 0.82 | 1.18 |
| Gd–O7 | 2.167 | 1 | 0.652 | 1.15 | 1.02 |
| Gd–O8 | 2.331 | 1 | 0.441 | 1.24 | 1.10 |
| Gd–O4 | 2.526 | 2 | 0.271 | 1.31 | 1.21 |
| Gd–O5 | 2.717 | 2 | 0.177 | 1.41 | 1.30 |
| Gd–O3 | 2.753 | 2 | 0.164 | 1.43 | 1.32 |
| K–O8 | 2.499 | 1 | 0.208 | 1.27 | 1.22 |
| K–O5 | 2.743 | 2 | 0.123 | 1.40 | 1.34 |
| K–O6 | 2.755 | 2 | 0.117 | 1.41 | 1.35 |
| K–O3 | 2.768 | 2 | 0.113 | 1.38 | 1.38 |
| K–O4 | 2.808 | 2 | 0.104 | 1.40 | 1.40 |
| K–Gd | 3.128 | 1 | 0.073 | 1.53 | 1.60 |
| K–Al3 | 3.224 | 2 | 0.068 | 1.58 | 1.64 |
| K–Al1 | 3.249 | 2 | 0.068 | 1.56 | 1.69 |

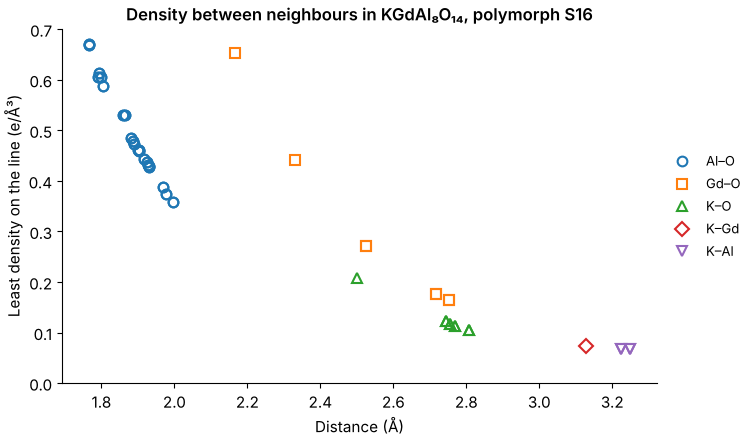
The least electron density on the straight line between each pair of neighbours, against their distance.

This is the density in e/Å³ along the densest contact of each pair of elements, against the share of the way from the first atom to the second.

| Share | Al–O, 1.77 Å | Gd–O, 2.17 Å | K–O, 2.50 Å | K–Gd, 3.13 Å | K–Al, 3.22 Å |
| --- | --- | --- | --- | --- | --- |
| 0.15 | 26.7 | 63.4 | 5.56 | 4.16 | 3.99 |
| 0.20 | 11.3 | 19.4 | 3.79 | 2.64 | 2.4 |
| 0.25 | 4.56 | 7.55 | 2.56 | 1.35 | 1.16 |
| 0.30 | 1.92 | 4.05 | 1.49 | 0.634 | 0.511 |
| 0.35 | 0.971 | 2.4 | 0.809 | 0.292 | 0.225 |
| 0.40 | 0.694 | 1.43 | 0.441 | 0.143 | 0.112 |
| 0.45 | 0.692 | 0.91 | 0.266 | 0.0844 | 0.0738 |
| 0.50 | 0.829 | 0.69 | 0.209 | 0.0747 | 0.0689 |
| 0.55 | 1.08 | 0.661 | 0.236 | 0.108 | 0.0791 |
| 0.60 | 1.48 | 0.795 | 0.343 | 0.212 | 0.0971 |
| 0.65 | 2.05 | 1.12 | 0.559 | 0.468 | 0.119 |
| 0.70 | 2.88 | 1.7 | 0.977 | 1.04 | 0.147 |
| 0.75 | 4.03 | 2.65 | 1.75 | 2.29 | 0.217 |
| 0.80 | 5.49 | 4.12 | 3.08 | 4.78 | 0.594 |
| 0.85 | 7.46 | 6.08 | 5.18 | 13.6 | 2.87 |

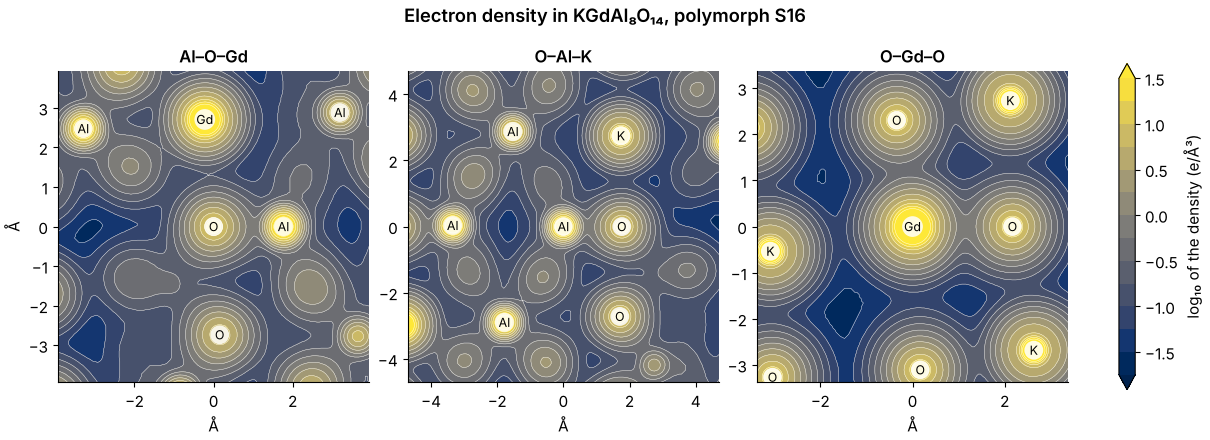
The density of all electrons in planes through Al–O–Gd, O–Al–K and O–Gd–O, with contours a quarter of a decade apart. Atoms within 0.35 Å of a plane are labelled.

The electron localisation function, ELF, is near 1 where electrons pair, 0.5 in a uniform gas, and near 0 between closed shells. It was found from the smooth valence orbitals, as the mean of the two spins', on a grid of 36×40×50 points, so it is only qualitative near a nucleus, and means nothing inside the cores. These are its values along the same lines.

| Share | Al–O | Gd–O | K–O | K–Gd | K–Al |
| --- | --- | --- | --- | --- | --- |
| 0.25 | 0.21 | 0.78 | 0.87 | 0.87 | 0.85 |
| 0.30 | 0.41 | 0.79 | 0.85 | 0.80 | 0.70 |
| 0.35 | 0.60 | 0.73 | 0.73 | 0.58 | 0.33 |
| 0.40 | 0.72 | 0.58 | 0.41 | 0.20 | 0.07 |
| 0.45 | 0.78 | 0.36 | 0.13 | 0.03 | 0.02 |
| 0.50 | 0.82 | 0.23 | 0.06 | 0.02 | 0.02 |
| 0.55 | 0.85 | 0.27 | 0.13 | 0.06 | 0.04 |
| 0.60 | 0.86 | 0.49 | 0.41 | 0.28 | 0.05 |
| 0.65 | 0.86 | 0.72 | 0.69 | 0.58 | 0.07 |
| 0.70 | 0.84 | 0.82 | 0.81 | 0.74 | 0.07 |
| 0.75 | 0.80 | 0.83 | 0.85 | 0.81 | 0.05 |

| Pair | Mean ELF where the density is least |
| --- | --- |
| Al–O | 0.69 |
| Gd–O | 0.11 |
| K–O | 0.04 |
| K–Gd | 0.02 |
| K–Al | 0.02 |

Only the outer shell of Al counts in this ELF, which raises it beside that element even where a bond is ionic. A high value there doesn't show covalent bonding.

Its maxima above 0.6 that lie over 0.45 Å from every nucleus mark bonding pairs, lone pairs, or the closed outer shell of an anion or a cation. One this close to a heavy atom can lie inside its core. In a void with almost no density the function is unreliable. Those over 0.5 Å beyond the nearest atom's covalent radius aren't listed. This is the highest beside each site.

| Nearest site | ELF | Fractional position | Distance (Å) | Next nearest | Its distance (Å) |
| --- | --- | --- | --- | --- | --- |
| K | 0.88 | 0.444 0.675 0.980 | 0.65 | O7 | 2.18 |
| O2 | 0.87 | 0.167 0.825 0.460 | 0.63 | Al1 | 1.16 |
| O1 | 0.87 | 0.917 0.250 0.400 | 0.65 | Al4 | 1.33 |
| O6 | 0.87 | 0.333 0.100 0.760 | 0.65 | Al4 | 1.26 |
| O5 | 0.87 | 0.750 0.100 0.240 | 0.65 | Al4 | 1.33 |
| O7 | 0.86 | 0.806 0.725 0.080 | 0.65 | Al3 | 1.17 |
| O8 | 0.86 | 0.167 0.275 0.920 | 0.63 | Al4 | 1.16 |
| O4 | 0.86 | 0.778 0.475 0.340 | 0.64 | Al2 | 1.26 |
| O3 | 0.86 | 0.667 0.475 0.660 | 0.63 | Al2 | 1.25 |
| Gd | 0.83 | 0.639 0.175 0.000 | 0.70 | O8 | 2.33 |

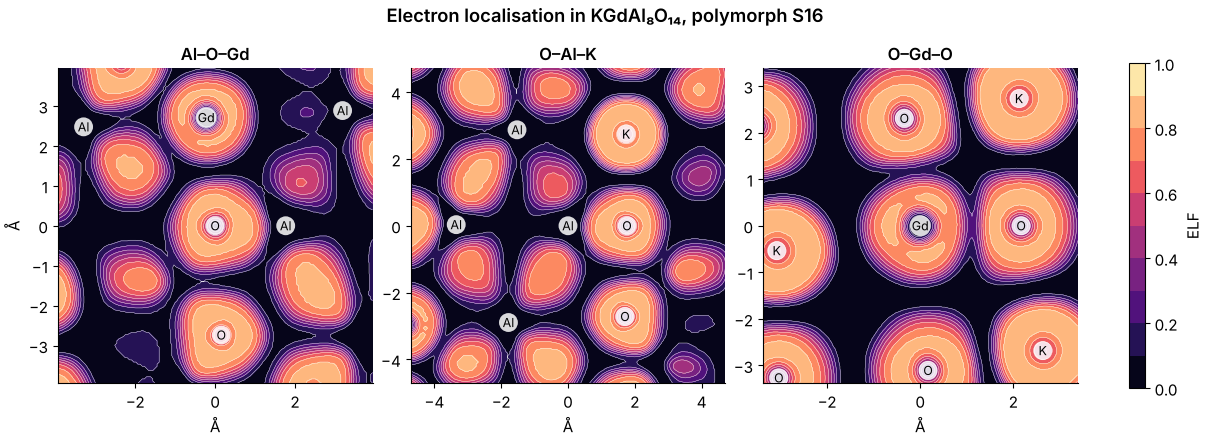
The electron localisation function of the valence electrons in planes through Al–O–Gd, O–Al–K and O–Gd–O. Atoms within 0.35 Å of a plane are labelled, and values inside their cores mean nothing. Any specks or ragged edges where the density is low are numerical noise.

VASP averages an electron's electrostatic energy in the smooth density over a small sphere round each nucleus. Between atoms of one element, a lower energy tends to bind the core electrons more tightly. It isn't a core level, which also feels exchange and correlation, and the true shape of the atom's own shells inside its sphere. So calculated core levels can split by more or less. These are VASP's values in eV, with the atoms in order of atomic number.

```
 average (electrostatic) potential at core
       1-116.5749       2-116.6715       3-116.6715       4-116.5749       5-115.2698
       6-115.3358       7-115.2698       8-115.3358       9-115.9546      10-115.9365
      11-115.9365      12-115.9545      13-115.2924      14-115.0759      15 -74.5567
      16 -74.5567      17 -74.2905      18 -74.2905      19 -74.2530      20 -74.0382
      21 -74.0382      22 -74.2530      23 -77.0936      24 -83.3288
```

| Site | Energy at the core (eV) | Below the element's mean (eV) | Madelung potential of the Bader charges (V) | Of the nominal charges (V) |
| --- | --- | --- | --- | --- |
| K | -77.094 | 0.00 | -10.33 | -12.90 |
| Gd | -83.329 | 0.00 | -20.90 | -28.10 |
| Al1 | -74.557 | +0.27 | -29.64 | -35.62 |
| Al2 | -74.290 | +0.01 | -29.65 | -35.49 |
| Al3 | -74.253 | -0.03 | -31.28 | -37.82 |
| Al4 | -74.038 | -0.25 | -31.38 | -37.76 |
| O1 | -116.575 | +0.73 | +24.07 | +28.62 |
| O2 | -116.671 | +0.82 | +23.91 | +28.35 |
| O3 | -115.270 | -0.58 | +20.48 | +24.67 |
| O4 | -115.336 | -0.51 | +20.33 | +24.70 |
| O5 | -115.955 | +0.11 | +20.88 | +25.26 |
| O6 | -115.936 | +0.09 | +21.04 | +25.29 |
| O7 | -115.292 | -0.55 | +18.04 | +22.96 |
| O8 | -115.076 | -0.77 | +18.27 | +22.98 |

The Madelung potentials are Ewald sums over point charges at the other nuclei. A higher one binds electrons more tightly, but it leaves out the atom's own charge and the shapes of its neighbours, so it need not follow small shifts. Their energy, E = ½ Σ qV, is -24.09 eV per atom with the Bader charges and -35.35 with the nominal ones.

## Thermal expansion and heat capacity of polymorph S16

The phonons here are calculated in the learned interatomic potential that was used for the structure search.

A harmonic crystal doesn't expand. A real one does because its frequencies change with strain, so that straining it can lower the phonons' free energy at the cost of some elastic energy. Two routes are taken. The first expands to first order about the static structure, which gives every direction. The second finds the least of the free energy over several volumes, which also gives the bulk modulus against temperature, but it keeps the static shape of the cell at each volume. Neither includes the change of frequency that the phonons' own amplitudes bring.

### Polymorph S16

The structure (Cm, 24 atoms) was taken from DFT and relaxed again in the learned potential, since phonons need a structure at rest in the forces that are used. Its volume went from 9.647 to 9.609 Å³ per atom, a change of −0.4%, and the furthest that an atom moved within the cell was 0.007 Å. The conventional cell is then a = 5.431, b = 15.487 and c = 6.098 Å, with α = 90.0°, β = 115.9° and γ = 90.0°.

The force constants come from moving each of the 24 atoms of the primitive cell by ±0.02 Å along three axes, in a supercell of 3432 atoms whose shortest repeat is 34.2 Å. On a mesh of 12×10×6 wave vectors, which avoids Γ, the frequencies reach 27.41 THz and average 13.95 THz. The lowest is 0.52 THz, so none is imaginary.

The mesh's modes are spread as follows, per atom of the crystal. Each mode is divided among the elements by their shares of its kinetic energy.

| Frequency (THz) | All | O | Al | K | Gd |
| --- | --- | --- | --- | --- | --- |
| 0.00 to 0.91 | 0.0008 | 0.0003 | 0.0003 | 0.0000 | 0.0002 |
| 0.91 to 1.83 | 0.0052 | 0.0014 | 0.0014 | 0.0003 | 0.0021 |
| 1.83 to 2.74 | 0.0826 | 0.0056 | 0.0054 | 0.0011 | 0.0705 |
| 2.74 to 3.65 | 0.0500 | 0.0083 | 0.0066 | 0.0025 | 0.0326 |
| 3.65 to 4.57 | 0.0359 | 0.0131 | 0.0117 | 0.0053 | 0.0057 |
| 4.57 to 5.48 | 0.0747 | 0.0211 | 0.0190 | 0.0322 | 0.0023 |
| 5.48 to 6.40 | 0.0807 | 0.0226 | 0.0194 | 0.0370 | 0.0016 |
| 6.40 to 7.31 | 0.1002 | 0.0427 | 0.0342 | 0.0215 | 0.0018 |
| 7.31 to 8.22 | 0.1152 | 0.0623 | 0.0408 | 0.0106 | 0.0014 |
| 8.22 to 9.14 | 0.1556 | 0.0803 | 0.0669 | 0.0073 | 0.0010 |
| 9.14 to 10.05 | 0.1641 | 0.0824 | 0.0785 | 0.0024 | 0.0008 |
| 10.05 to 10.96 | 0.1417 | 0.0730 | 0.0672 | 0.0010 | 0.0004 |
| 10.96 to 11.88 | 0.1843 | 0.0995 | 0.0829 | 0.0013 | 0.0005 |
| 11.88 to 12.79 | 0.1524 | 0.0864 | 0.0646 | 0.0010 | 0.0004 |
| 12.79 to 13.70 | 0.1668 | 0.1077 | 0.0584 | 0.0003 | 0.0003 |
| 13.70 to 14.62 | 0.1622 | 0.0964 | 0.0651 | 0.0002 | 0.0005 |
| 14.62 to 15.53 | 0.1613 | 0.0950 | 0.0655 | 0.0001 | 0.0007 |
| 15.53 to 16.44 | 0.1569 | 0.1041 | 0.0520 | 0.0001 | 0.0007 |
| 16.44 to 17.36 | 0.1113 | 0.0747 | 0.0362 | 0.0001 | 0.0004 |
| 17.36 to 18.27 | 0.1382 | 0.0993 | 0.0386 | 0.0001 | 0.0002 |
| 18.27 to 19.19 | 0.1072 | 0.0737 | 0.0331 | 0.0000 | 0.0003 |
| 19.19 to 20.10 | 0.1212 | 0.0945 | 0.0265 | 0.0000 | 0.0002 |
| 20.10 to 21.01 | 0.0905 | 0.0668 | 0.0236 | 0.0000 | 0.0001 |
| 21.01 to 21.93 | 0.0616 | 0.0431 | 0.0185 | 0.0000 | 0.0000 |
| 21.93 to 22.84 | 0.0796 | 0.0605 | 0.0190 | 0.0000 | 0.0000 |
| 22.84 to 23.75 | 0.1059 | 0.0880 | 0.0178 | 0.0000 | 0.0000 |
| 23.75 to 24.67 | 0.0582 | 0.0466 | 0.0116 | 0.0000 | 0.0000 |
| 24.67 to 25.58 | 0.0590 | 0.0446 | 0.0143 | 0.0000 | 0.0001 |
| 25.58 to 26.49 | 0.0358 | 0.0248 | 0.0109 | 0.0000 | 0.0001 |
| 26.49 to 27.41 | 0.0410 | 0.0308 | 0.0101 | 0.0000 | 0.0000 |

#### Heat capacity and entropy

With x = hν/kT, a mode adds k·x²eˣ/(eˣ − 1)² to the heat capacity, k[x/(eˣ − 1) − ln(1 − e⁻ˣ)] to the entropy, and hν/2 + kT ln(1 − e⁻ˣ) to the free energy. These are averaged over the mesh, and given per atom. The mean square frequency is 231.66 THz², which corresponds to a Debye temperature of (h/k)·√(5⟨ν²⟩/3) = 943 K.

| T (K) | Free energy (meV) | Energy (meV) | Entropy (k) | Cv (k) | Cv (J/(g K)) |
| --- | --- | --- | --- | --- | --- |
| 0 | 86.55 | 86.55 | 0.0000 | 0.0000 | 0.0000 |
| 30 | 86.54 | 86.59 | 0.0162 | 0.0483 | 0.0152 |
| 40 | 86.52 | 86.64 | 0.0354 | 0.0884 | 0.0277 |
| 50 | 86.48 | 86.74 | 0.0601 | 0.1359 | 0.0426 |
| 75 | 86.27 | 87.19 | 0.1432 | 0.2940 | 0.0922 |
| 100 | 85.84 | 88.04 | 0.2551 | 0.5000 | 0.1568 |
| 125 | 85.15 | 89.37 | 0.3912 | 0.7306 | 0.2292 |
| 150 | 84.15 | 91.19 | 0.5452 | 0.9641 | 0.3024 |
| 200 | 81.08 | 96.29 | 0.8827 | 1.3903 | 0.4361 |
| 250 | 76.52 | 103.05 | 1.2313 | 1.7331 | 0.5436 |
| 300 | 70.48 | 111.11 | 1.5716 | 1.9951 | 0.6258 |
| 350 | 63.01 | 120.15 | 1.8947 | 2.1926 | 0.6877 |
| 400 | 54.18 | 129.93 | 2.1977 | 2.3419 | 0.7346 |
| 450 | 44.10 | 140.28 | 2.4804 | 2.4560 | 0.7703 |
| 500 | 32.84 | 151.06 | 2.7439 | 2.5442 | 0.7980 |
| 600 | 7.09 | 173.56 | 3.2196 | 2.6687 | 0.8371 |
| 700 | −22.49 | 196.93 | 3.6375 | 2.7496 | 0.8624 |
| 800 | −55.46 | 220.88 | 4.0085 | 2.8046 | 0.8797 |
| 900 | −91.46 | 245.22 | 4.3412 | 2.8436 | 0.8919 |
| 1000 | −130.19 | 269.86 | 4.6423 | 2.8721 | 0.9009 |

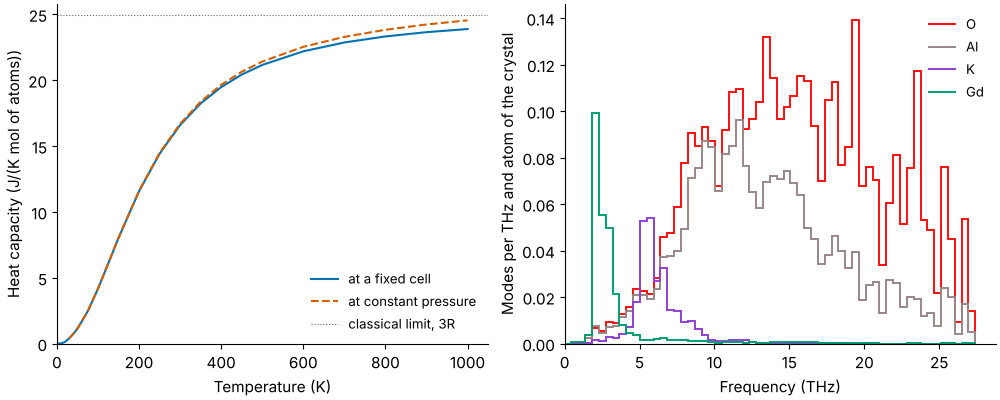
The lattice's heat capacity in S16 (left), and the density of the phonons from which it comes, divided among the elements by their shares of each mode's kinetic energy (right).

#### Stiffness

The cell was strained by ±0.6% in each of the six Voigt directions, with shears as engineering strains, and its atoms were relaxed each time. x, y and z are the Cartesian axes in which the conventional cell's unit vectors are a = (−1.000, 0.000, 0.000), b = (0.000, 1.000, 0.000), c = (0.437, 0.000, −0.899). Stresses are in GPa, and positive in tension.

| Strain | xx | yy | zz | yz | xz | xy | Energy (meV/atom) | Largest shift (Å) |
| --- | --- | --- | --- | --- | --- | --- | --- | --- |
| +xx | 2.245 | 0.704 | 0.236 | 0.000 | −0.064 | 0.000 | 0.411 | 0.022 |
| −xx | −2.322 | −0.713 | −0.240 | 0.000 | 0.065 | 0.000 | 0.421 | 0.022 |
| +yy | 0.700 | 2.124 | 0.878 | 0.000 | −0.008 | 0.000 | 0.390 | 0.008 |
| −yy | −0.718 | −2.218 | −0.902 | 0.000 | 0.008 | 0.000 | 0.401 | 0.008 |
| +zz | 0.231 | 0.886 | 2.221 | 0.000 | 0.006 | 0.000 | 0.407 | 0.014 |
| −zz | −0.243 | −0.891 | −2.307 | 0.000 | −0.005 | 0.000 | 0.418 | 0.013 |
| +yz | −0.005 | −0.007 | −0.002 | 0.772 | 0.001 | −0.010 | 0.144 | 0.006 |
| −yz | −0.005 | −0.007 | −0.002 | −0.772 | 0.001 | 0.010 | 0.144 | 0.006 |
| +xz | −0.067 | −0.011 | 0.001 | 0.000 | 0.399 | 0.000 | 0.077 | 0.005 |
| −xz | 0.062 | 0.005 | −0.010 | 0.000 | −0.400 | 0.000 | 0.077 | 0.005 |
| +xy | −0.008 | −0.008 | −0.006 | −0.010 | 0.000 | 0.790 | 0.147 | 0.009 |
| −xy | −0.008 | −0.008 | −0.006 | 0.010 | 0.000 | −0.790 | 0.147 | 0.009 |

Each column of the stiffness is the difference between two such stresses over 0.012. So C₁₁ = (2.245 − (−2.322))/0.012 = 380.6 GPa. Making the matrix symmetric and giving it the relaxed structure's symmetry changes no entry by more than 0.2 GPa.

| C (GPa) | xx | yy | zz | yz | xz | xy |
| --- | --- | --- | --- | --- | --- | --- |
| xx | 380.6 | 118.1 | 39.6 | 0.0 | −10.7 | 0.0 |
| yy | 118.1 | 361.8 | 148.2 | 0.0 | −1.3 | 0.0 |
| zz | 39.6 | 148.2 | 377.3 | 0.0 | 0.9 | 0.0 |
| yz | 0.0 | 0.0 | 0.0 | 128.6 | 0.0 | −1.7 |
| xz | −10.7 | −1.3 | 0.9 | 0.0 | 66.6 | 0.0 |
| xy | 0.0 | 0.0 | 0.0 | −1.7 | 0.0 | 131.7 |

Its least eigenvalue is 66.2 GPa, so it resists every strain. Its inverse is the compliance S, and one over the sum of S's upper left nine entries is the static bulk modulus under even pressure, 190.0 GPa.

#### Grüneisen parameters

The force constants were calculated again in each of the twelve strained cells. A mode with eigenvector e and angular frequency ω then has γᵢ = −⟨e|∂D/∂εᵢ|e⟩/(2ω²) = −∂ln ω/∂εᵢ, where D is the dynamical matrix, and its volume parameter is the mean of γ along x, y and z. The optical modes at Γ are these. Each tensor is given the relaxed structure's symmetry, since a supercell can have less. Modes within 0.005 THz share their mean. No separate long-range electric term is added to the phonons, so the splitting of longitudinal from transverse optical modes is missing at Γ and rough near it.

| Mode | THz | Mostly | γ xx | γ yy | γ zz | γ volume |
| --- | --- | --- | --- | --- | --- | --- |
| 4 | 2.81 | Gd 69% | −1.56 | 1.03 | 1.36 | 0.28 |
| 5 | 2.86 | Gd 69% | 0.13 | 6.54 | 2.65 | 3.10 |
| 6 | 3.80 | Gd 63% | −0.07 | 2.38 | 1.36 | 1.22 |
| 7 | 5.62 | K 74% | 2.79 | 1.49 | 0.52 | 1.60 |
| 8 | 5.98 | K 70% | 1.63 | 2.76 | 1.72 | 2.04 |
| 9 | 6.54 | O 58% | 0.92 | 0.40 | 0.97 | 0.76 |
| 10 | 6.93 | K 67% | 0.63 | 0.85 | 2.36 | 1.28 |
| 11 | 7.04 | Al 47% | 0.57 | 1.20 | 0.05 | 0.61 |
| 12 | 7.20 | O 64% | −0.81 | 0.86 | −0.07 | −0.01 |
| 13 | 7.56 | O 54% | −0.49 | −0.37 | 0.85 | 0.00 |
| 14 | 7.72 | O 84% | −0.43 | 1.14 | 0.42 | 0.38 |
| 15 | 8.29 | O 57% | 0.23 | −0.25 | 1.52 | 0.50 |
| 16 | 8.49 | O 76% | 0.31 | −0.03 | 0.90 | 0.39 |
| 17 | 9.05 | Al 54% | 0.68 | 0.12 | 0.56 | 0.46 |
| 18 | 9.15 | Al 59% | 0.81 | 0.68 | 0.07 | 0.52 |
| 19 | 9.41 | Al 68% | 0.29 | 2.18 | 0.10 | 0.86 |
| 20 | 9.61 | O 58% | −0.35 | 0.52 | 0.94 | 0.37 |
| 21 | 10.15 | Al 73% | 0.83 | 0.45 | 0.53 | 0.60 |
| 22 | 10.69 | Al 66% | 0.63 | 0.63 | 1.23 | 0.83 |
| 23 | 10.83 | Al 50% | 0.94 | 0.43 | 1.33 | 0.90 |
| 24 | 10.89 | O 62% | 1.49 | 0.45 | 1.08 | 1.01 |
| 25 | 11.20 | O 71% | 0.81 | 0.68 | 0.40 | 0.63 |
| 26 | 11.46 | O 52% | 1.59 | 0.99 | 1.70 | 1.42 |
| 27 | 11.53 | O 65% | −0.81 | 0.48 | 0.97 | 0.21 |
| 28 | 11.70 | O 64% | 0.73 | 0.88 | 1.69 | 1.10 |
| 29 | 11.73 | Al 81% | 1.91 | 0.41 | 1.77 | 1.36 |
| 30 | 12.26 | O 73% | 0.85 | 0.70 | 1.08 | 0.88 |
| 31 | 12.39 | Al 57% | 0.32 | 2.35 | 0.47 | 1.04 |
| 32 | 12.43 | O 71% | 0.81 | 1.03 | 0.99 | 0.94 |
| 33 | 12.81 | O 75% | 1.46 | 0.70 | 1.10 | 1.09 |
| 34 | 13.04 | Al 50% | 1.44 | 1.28 | 1.67 | 1.47 |
| 35 | 13.17 | O 80% | 1.26 | 1.21 | 1.86 | 1.44 |
| 36 | 13.31 | Al 52% | 1.44 | 1.34 | 2.05 | 1.61 |
| 37 | 13.38 | O 62% | 0.68 | 3.11 | 1.02 | 1.60 |
| 38 | 13.85 | O 67% | 1.45 | 0.89 | 1.55 | 1.30 |
| 39 | 13.86 | Al 67% | 1.45 | 0.89 | 1.55 | 1.30 |
| 40 | 14.50 | Al 61% | 1.46 | 0.57 | 1.38 | 1.14 |
| 41 | 14.57 | O 73% | 1.29 | 2.20 | 1.42 | 1.64 |
| 42 | 14.73 | Al 60% | 1.03 | 0.51 | 1.29 | 0.94 |
| 43 | 15.00 | O 89% | 0.20 | 0.65 | 1.19 | 0.68 |
| 44 | 15.35 | O 91% | 0.63 | 1.58 | 1.07 | 1.09 |
| 45 | 15.42 | O 68% | 1.48 | 0.35 | 2.11 | 1.31 |
| 46 | 15.91 | O 80% | 3.28 | 0.02 | 3.63 | 2.31 |
| 47 | 16.18 | Al 57% | 1.15 | 0.96 | 1.40 | 1.17 |
| 48 | 16.30 | Al 53% | 1.08 | 0.98 | 1.27 | 1.11 |
| 49 | 16.78 | O 82% | 1.68 | 0.59 | 1.45 | 1.24 |
| 50 | 16.97 | O 65% | 0.83 | 0.74 | 1.18 | 0.92 |
| 51 | 17.22 | O 93% | 1.92 | 0.49 | 2.80 | 1.74 |
| 52 | 17.56 | O 81% | 0.68 | 1.09 | 0.77 | 0.85 |
| 53 | 17.64 | O 84% | 1.09 | 0.77 | 1.16 | 1.01 |
| 54 | 18.59 | O 53% | 1.29 | 1.17 | 1.46 | 1.31 |
| 55 | 18.62 | Al 62% | 0.41 | 3.23 | 0.67 | 1.44 |
| 56 | 18.73 | O 61% | 0.02 | 2.97 | 0.63 | 1.21 |
| 57 | 18.94 | O 66% | 0.86 | 0.82 | 1.30 | 0.99 |
| 58 | 19.20 | Al 56% | 1.99 | 0.52 | 1.49 | 1.34 |
| 59 | 19.57 | O 93% | 1.35 | 0.53 | 0.95 | 0.94 |
| 60 | 19.94 | O 98% | 1.24 | 0.65 | 0.68 | 0.86 |
| 61 | 20.36 | O 73% | 0.64 | 1.81 | 0.53 | 0.99 |
| 62 | 20.39 | O 57% | 1.18 | 0.90 | 1.10 | 1.06 |
| 63 | 21.66 | O 64% | 1.84 | 1.82 | 0.57 | 1.41 |
| 64 | 21.80 | O 56% | 1.85 | 1.80 | 0.46 | 1.37 |
| 65 | 22.59 | O 91% | 0.73 | 1.46 | 1.53 | 1.24 |
| 66 | 22.65 | O 86% | 1.25 | 0.92 | 1.73 | 1.30 |
| 67 | 23.03 | O 82% | 1.81 | 1.91 | 0.70 | 1.47 |
| 68 | 23.10 | O 84% | 0.97 | 2.22 | 1.54 | 1.58 |
| 69 | 23.62 | O 96% | 1.07 | 1.03 | 1.16 | 1.09 |
| 70 | 25.00 | O 71% | 1.47 | 1.06 | 0.93 | 1.15 |
| 71 | 25.16 | O 85% | 1.03 | 3.28 | 1.12 | 1.81 |
| 72 | 26.48 | O 81% | 1.15 | 3.30 | 0.91 | 1.79 |

Over the whole mesh, with the branches numbered by frequency at each wave vector:

| Branch | Range (THz) | Mean γ | Its standard deviation | Heat capacity at 300 K (k) | Mostly |
| --- | --- | --- | --- | --- | --- |
| 1 | 0.52 to 2.37 | 2.41 | 1.45 | 0.991 | Gd 84% |
| 2 | 0.70 to 2.82 | 1.72 | 0.89 | 0.989 | Gd 82% |
| 3 | 1.03 to 3.50 | 1.46 | 0.25 | 0.981 | Gd 74% |
| 4 | 2.84 to 5.22 | 1.21 | 0.33 | 0.963 | O 37% |
| 5 | 3.02 to 5.42 | 1.37 | 0.39 | 0.956 | K 34% |
| 6 | 3.82 to 5.83 | 1.44 | 0.31 | 0.944 | K 45% |
| 7 | 4.89 to 6.43 | 1.37 | 0.39 | 0.933 | K 49% |
| 8 | 5.56 to 6.64 | 1.15 | 0.40 | 0.923 | K 38% |
| 9 | 5.99 to 7.03 | 0.97 | 0.28 | 0.912 | O 37% |
| 10 | 6.43 to 7.56 | 0.74 | 0.30 | 0.901 | O 45% |
| 11 | 6.68 to 7.95 | 0.75 | 0.26 | 0.893 | O 48% |
| 12 | 7.21 to 8.25 | 0.54 | 0.38 | 0.881 | O 55% |
| 13 | 7.61 to 8.49 | 0.64 | 0.27 | 0.872 | O 57% |
| 14 | 7.75 to 8.69 | 0.67 | 0.36 | 0.866 | O 55% |
| 15 | 8.20 to 8.88 | 0.84 | 0.21 | 0.857 | O 52% |
| 16 | 8.34 to 9.19 | 0.76 | 0.21 | 0.850 | O 53% |
| 17 | 8.53 to 9.47 | 0.79 | 0.18 | 0.842 | O 49% |
| 18 | 8.90 to 9.61 | 0.71 | 0.16 | 0.835 | O 51% |
| 19 | 9.10 to 9.98 | 0.71 | 0.15 | 0.827 | O 52% |
| 20 | 9.37 to 10.16 | 0.74 | 0.16 | 0.820 | O 51% |
| 21 | 9.51 to 10.59 | 0.77 | 0.19 | 0.811 | O 50% |
| 22 | 9.70 to 10.70 | 0.82 | 0.18 | 0.803 | Al 50% |
| 23 | 9.87 to 11.01 | 0.82 | 0.14 | 0.793 | O 52% |
| 24 | 9.97 to 11.15 | 0.85 | 0.13 | 0.785 | O 52% |
| 25 | 10.29 to 11.30 | 0.90 | 0.12 | 0.776 | O 52% |
| 26 | 10.84 to 11.53 | 0.81 | 0.19 | 0.769 | O 58% |
| 27 | 11.27 to 11.66 | 0.87 | 0.19 | 0.762 | O 55% |
| 28 | 11.42 to 11.88 | 0.94 | 0.19 | 0.755 | O 52% |
| 29 | 11.56 to 12.16 | 1.07 | 0.17 | 0.747 | O 50% |
| 30 | 11.71 to 12.40 | 1.02 | 0.10 | 0.738 | O 57% |
| 31 | 11.97 to 12.69 | 1.04 | 0.10 | 0.730 | O 58% |
| 32 | 12.15 to 12.89 | 1.08 | 0.11 | 0.721 | O 58% |
| 33 | 12.27 to 13.35 | 1.16 | 0.13 | 0.710 | O 59% |
| 34 | 12.80 to 13.44 | 1.30 | 0.15 | 0.701 | O 67% |
| 35 | 12.98 to 13.76 | 1.31 | 0.14 | 0.693 | O 66% |
| 36 | 13.10 to 13.97 | 1.30 | 0.14 | 0.685 | O 65% |
| 37 | 13.40 to 14.20 | 1.23 | 0.14 | 0.678 | O 64% |
| 38 | 13.54 to 14.39 | 1.23 | 0.14 | 0.670 | O 60% |
| 39 | 13.65 to 14.54 | 1.31 | 0.14 | 0.663 | O 59% |
| 40 | 14.07 to 14.76 | 1.24 | 0.12 | 0.653 | O 57% |
| 41 | 14.46 to 15.02 | 1.20 | 0.12 | 0.643 | O 57% |
| 42 | 14.62 to 15.30 | 1.13 | 0.14 | 0.634 | O 58% |
| 43 | 14.91 to 15.48 | 1.20 | 0.12 | 0.626 | O 58% |
| 44 | 15.12 to 15.76 | 1.22 | 0.10 | 0.617 | O 60% |
| 45 | 15.37 to 15.98 | 1.24 | 0.16 | 0.608 | O 63% |
| 46 | 15.55 to 16.21 | 1.24 | 0.21 | 0.600 | O 68% |
| 47 | 15.73 to 16.42 | 1.22 | 0.23 | 0.591 | O 67% |
| 48 | 15.80 to 16.76 | 1.20 | 0.22 | 0.582 | O 70% |
| 49 | 16.14 to 16.99 | 1.14 | 0.12 | 0.572 | O 68% |
| 50 | 16.48 to 17.52 | 1.22 | 0.17 | 0.558 | O 67% |
| 51 | 16.83 to 17.76 | 1.21 | 0.19 | 0.546 | O 69% |
| 52 | 17.35 to 18.03 | 1.23 | 0.22 | 0.534 | O 76% |
| 53 | 17.66 to 18.29 | 1.16 | 0.17 | 0.526 | O 72% |
| 54 | 17.85 to 18.63 | 1.15 | 0.15 | 0.516 | O 67% |
| 55 | 18.13 to 18.94 | 1.18 | 0.15 | 0.505 | O 66% |
| 56 | 18.49 to 19.25 | 1.17 | 0.14 | 0.492 | O 71% |
| 57 | 18.93 to 19.47 | 1.12 | 0.12 | 0.480 | O 75% |
| 58 | 19.12 to 19.69 | 1.13 | 0.09 | 0.472 | O 79% |
| 59 | 19.42 to 20.37 | 1.20 | 0.10 | 0.462 | O 79% |
| 60 | 19.70 to 20.95 | 1.20 | 0.18 | 0.446 | O 77% |
| 61 | 20.04 to 21.31 | 1.11 | 0.14 | 0.433 | O 73% |
| 62 | 20.31 to 21.64 | 1.19 | 0.11 | 0.421 | O 72% |
| 63 | 21.54 to 22.20 | 1.44 | 0.07 | 0.396 | O 71% |
| 64 | 21.84 to 22.60 | 1.42 | 0.10 | 0.385 | O 74% |
| 65 | 22.00 to 22.94 | 1.45 | 0.12 | 0.371 | O 77% |
| 66 | 22.67 to 23.57 | 1.28 | 0.21 | 0.355 | O 80% |
| 67 | 23.13 to 23.81 | 1.20 | 0.09 | 0.346 | O 87% |
| 68 | 23.20 to 24.50 | 1.17 | 0.12 | 0.334 | O 83% |
| 69 | 23.63 to 25.23 | 1.26 | 0.12 | 0.319 | O 77% |
| 70 | 24.90 to 25.67 | 1.52 | 0.27 | 0.296 | O 76% |
| 71 | 25.17 to 26.64 | 1.27 | 0.20 | 0.284 | O 70% |
| 72 | 26.46 to 27.41 | 1.65 | 0.07 | 0.260 | O 75% |

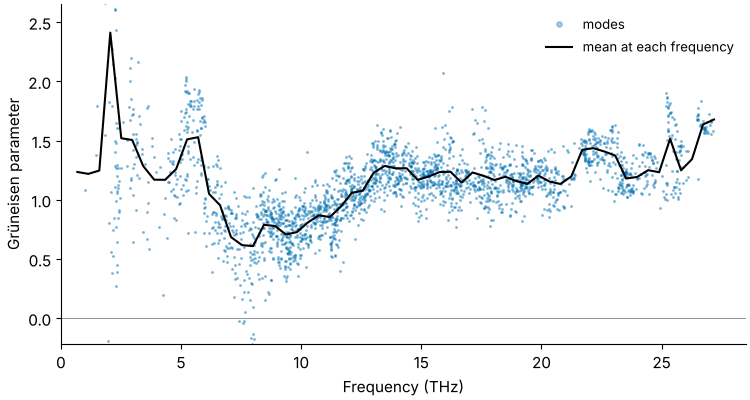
The volume Grüneisen parameters of 2,500 modes of S16 picked at random from the mesh, of which 28 lie outside the plot. A positive one softens as the crystal swells. Modes with a negative one hold 0.4% of the heat capacity at 300 K.

#### Expansion to first order

Warming at a fixed cell builds up a thermal pressure, positive in compression, whose slope with temperature is Σ c·γᵢ/V over the modes, where c is a mode's heat capacity. Letting the cell yield turns that into α = S·Σ c·γ/V. At 300 K, Cv = 1.9951 k per atom and V = 9.609 Å³ per atom, so Cv/V = 2.8667 MPa/K.

| Direction | γ, weighted by heat capacity | Thermal pressure's slope (MPa/K) | α (10⁻⁶/K) |
| --- | --- | --- | --- |
| xx | 0.944 | 2.707 | 4.72 |
| yy | 1.205 | 3.455 | 5.37 |
| zz | 1.187 | 3.402 | 6.42 |
| yz | 0.000 | 0.000 | 0.00 |
| xz | −0.069 | −0.198 | −2.19 |
| xy | 0.000 | 0.000 | 0.00 |

The first three add up to a volume coefficient of 16.5×10⁻⁶/K, and the shears are engineering strains. The tensor's principal values are 4.2, 5.4, 7.0×10⁻⁶/K. Zero-point motion alone swells the static cell by 0.88% in volume. The heat capacity at constant pressure adds T·V·α·C·α, which is 0.0112 k per atom at 300 K.

| T (K) | γ = αBV/Cv | α along a (10⁻⁶/K) | along b | along c | α volume | Volume over the static one (%) | Cp (J/(K mol of atoms)) |
| --- | --- | --- | --- | --- | --- | --- | --- |
| 30 | 1.563 | −0.26 | 0.74 | 0.37 | 0.57 | 0.877 | 0.402 |
| 40 | 1.487 | −0.36 | 1.16 | 0.62 | 0.99 | 0.877 | 0.735 |
| 50 | 1.403 | −0.38 | 1.50 | 0.84 | 1.44 | 0.879 | 1.130 |
| 75 | 1.222 | −0.15 | 2.10 | 1.41 | 2.72 | 0.884 | 2.445 |
| 100 | 1.126 | 0.32 | 2.54 | 2.08 | 4.26 | 0.892 | 4.160 |
| 125 | 1.089 | 0.93 | 2.92 | 2.82 | 6.02 | 0.905 | 6.080 |
| 150 | 1.077 | 1.59 | 3.31 | 3.58 | 7.86 | 0.923 | 8.028 |
| 200 | 1.079 | 2.86 | 4.07 | 4.99 | 11.34 | 0.971 | 11.590 |
| 250 | 1.087 | 3.91 | 4.78 | 6.11 | 14.24 | 1.035 | 14.468 |
| 300 | 1.094 | 4.72 | 5.37 | 6.95 | 16.50 | 1.112 | 16.682 |
| 350 | 1.099 | 5.32 | 5.86 | 7.57 | 18.23 | 1.199 | 18.362 |
| 400 | 1.103 | 5.78 | 6.24 | 8.03 | 19.54 | 1.294 | 19.644 |
| 450 | 1.106 | 6.13 | 6.55 | 8.38 | 20.55 | 1.394 | 20.634 |
| 500 | 1.109 | 6.40 | 6.79 | 8.64 | 21.34 | 1.499 | 21.411 |
| 600 | 1.112 | 6.78 | 7.15 | 9.01 | 22.45 | 1.718 | 22.529 |
| 700 | 1.114 | 7.03 | 7.38 | 9.25 | 23.17 | 1.947 | 23.284 |
| 800 | 1.115 | 7.19 | 7.55 | 9.41 | 23.66 | 2.181 | 23.822 |
| 900 | 1.116 | 7.31 | 7.66 | 9.53 | 24.01 | 2.419 | 24.226 |
| 1000 | 1.117 | 7.40 | 7.75 | 9.61 | 24.27 | 2.661 | 24.542 |

Under 30 K the mesh is too coarse for the few modes that count.

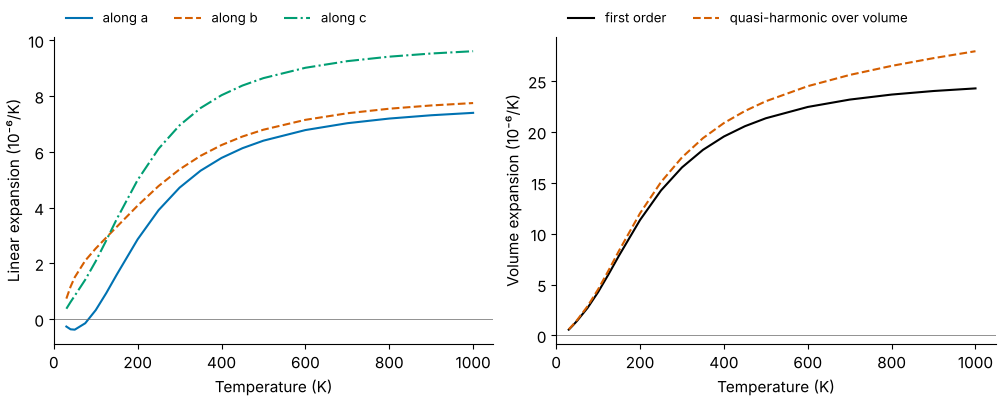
The coefficients of thermal expansion of S16, along the conventional cell's axes to first order (left) and of its volume (right). The quasi-harmonic curve ends where its least free energy leaves the volumes in the fit, or at 1,000 K.

#### The quasi-harmonic approximation over volume

At each of these volumes the cell's shape and the atoms were relaxed in the static potential, and the phonons were calculated again. Energies are in meV per atom, the static one being measured from the static minimum.

| Change (%) | Volume (Å³/atom) | Static energy | Static pressure (GPa) | Lowest mode (THz) | Mean (THz) | Phonons' free energy at 0 K | 300 K | 600 K | 900 K | In the fit |
| --- | --- | --- | --- | --- | --- | --- | --- | --- | --- | --- |
| −3.5 | 9.273 | 7.43 | 7.321 | 0.55 | 14.535 | 90.17 | 75.01 | 14.03 | −81.73 | yes |
| −2.0 | 9.417 | 2.36 | 4.011 | 0.54 | 14.281 | 88.59 | 73.05 | 11.05 | −85.91 | yes |
| −1.0 | 9.513 | 0.58 | 1.943 | 0.53 | 14.115 | 87.56 | 71.76 | 9.07 | −88.69 | yes |
| 0.0 | 9.609 | 0.00 | 0.000 | 0.52 | 13.952 | 86.55 | 70.48 | 7.09 | −91.46 | yes |
| 1.0 | 9.705 | 0.56 | −1.867 | 0.51 | 13.793 | 85.56 | 69.22 | 5.14 | −94.22 | yes |
| 2.0 | 9.801 | 2.22 | −3.639 | 0.50 | 13.636 | 84.59 | 67.96 | 3.19 | −96.98 | yes |
| 3.5 | 9.945 | 6.62 | −6.117 | 0.48 | 13.405 | 83.16 | 66.10 | 0.26 | −101.12 | yes |
| 5.0 | 10.089 | 13.17 | −8.403 | 0.47 | 13.180 | 81.76 | 64.27 | −2.64 | −105.24 | yes |
| 7.0 | 10.282 | 24.94 | −11.171 | 0.46 | 12.887 | 79.95 | 61.82 | −6.57 | −110.83 | yes |
| 9.5 | 10.522 | 44.03 | −14.224 | 0.43 | 12.535 | 77.76 | 58.80 | −11.50 | −117.87 | yes |

The static energy is fitted by a third-order Birch–Murnaghan curve, which gives the calculated pressures within 0.03 GPa, and the phonons' free energy by a parabola, which misses it at 300 K by at most 0.023 meV per atom. Their sum F is least at the equilibrium volume. There B = V·∂²F/∂V², α = (∂s/∂V)/B with s the entropy, and Cp = Cv + T·V·B·α².

| T (K) | Volume (Å³/atom) | B (GPa) | α volume (10⁻⁶/K) | The same to first order | Cp (J/(K mol of atoms)) |
| --- | --- | --- | --- | --- | --- |
| 0 | 9.6930 | 186.5 | 0.0 | 0.0 | 0.000 |
| 50 | 9.6933 | 186.5 | 1.5 | 1.4 | 1.151 |
| 75 | 9.6936 | 186.4 | 2.9 | 2.7 | 2.484 |
| 100 | 9.6945 | 186.2 | 4.5 | 4.3 | 4.224 |
| 125 | 9.6958 | 186.0 | 6.4 | 6.0 | 6.170 |
| 150 | 9.6976 | 185.8 | 8.3 | 7.9 | 8.140 |
| 200 | 9.7026 | 185.1 | 12.0 | 11.3 | 11.730 |
| 250 | 9.7092 | 184.2 | 15.1 | 14.2 | 14.618 |
| 300 | 9.7170 | 183.3 | 17.5 | 16.5 | 16.832 |
| 350 | 9.7261 | 182.3 | 19.4 | 18.2 | 18.510 |
| 400 | 9.7360 | 181.3 | 20.9 | 19.5 | 19.789 |
| 450 | 9.7464 | 180.2 | 22.0 | 20.6 | 20.775 |
| 500 | 9.7573 | 179.1 | 23.0 | 21.3 | 21.548 |
| 600 | 9.7807 | 176.9 | 24.5 | 22.4 | 22.665 |
| 700 | 9.8051 | 174.7 | 25.6 | 23.2 | 23.424 |
| 800 | 9.8307 | 172.4 | 26.5 | 23.7 | 23.972 |
| 900 | 9.8572 | 170.1 | 27.2 | 24.0 | 24.390 |
| 1000 | 9.8844 | 167.8 | 27.9 | 24.3 | 24.725 |

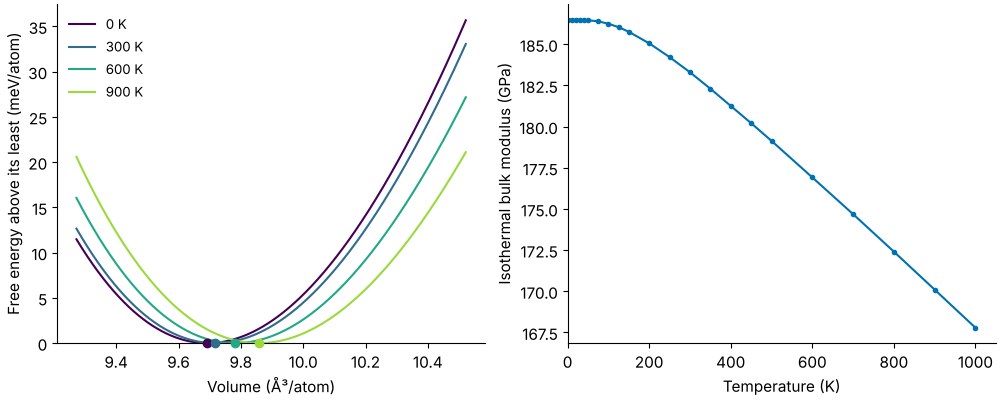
The fitted quasi-harmonic free energy of S16 against volume, each curve measured from its own lowest value, with a dot on each minimum that lies inside the range (left). The bulk modulus is the curvature at the minimum (right).

#### Error bars

The first-order calculation was repeated with a supercell of 1800 atoms, a mesh of 8×6×4 and strains of ±1.0%. Its lowest mode is 0.80 THz. At 300 K the two runs give the following.

| Run | α along a (10⁻⁶/K) | along b | along c | α volume | γ = αBV/Cv | Static B (GPa) | Cp (J/(K mol of atoms)) | Entropy (J/(K mol of atoms)) |
| --- | --- | --- | --- | --- | --- | --- | --- | --- |
| Main | 4.72 | 5.37 | 6.95 | 16.50 | 1.09 | 189.95 | 16.68 | 13.07 |
| Repeated | 4.73 | 5.36 | 6.98 | 16.54 | 1.10 | 190.59 | 16.68 | 13.07 |

The fit over volume was repeated without an outer volume.

| Fit | B (GPa) | α volume (10⁻⁶/K) |
| --- | --- | --- |
| All volumes | 183.30 | 17.49 |
| Without the smallest | 183.45 | 17.41 |
| Without the largest | 183.57 | 17.46 |

| Value | Source | Arithmetic | Change |
| --- | --- | --- | --- |
| Volume expansion, first order (10⁻⁶/K) | supercell, mesh and strain | 16.54 − 16.50 | 0.04 |
| Volume expansion, first order (10⁻⁶/K) | the two theories | 17.49 − 16.50 | 0.99 |
| Volume expansion, quasi-harmonic over volume (10⁻⁶/K) | the two theories | 16.50 − 17.49 | −0.99 |
| Volume expansion, quasi-harmonic over volume (10⁻⁶/K) | the fit's range | 17.41 − 17.49 | −0.08 |
| Grüneisen parameter, αBV/Cv | supercell, mesh and strain | 1.10 − 1.09 | 0.01 |
| Grüneisen parameter, αBV/Cv | the two theories | 0.99 × 0.0663, which is BV/Cv in 10⁶ K | 0.07 |
| Cp (J/(K mol of atoms)) | supercell, mesh and strain | 16.68 − 16.68 | 0.00 |
| Cp (J/(K mol of atoms)) | the expansion's bar | 2 × 0.99/16.50 × 0.09, which is Cp − Cv | 0.01 |
| Vibrational entropy (J/(K mol of atoms)) | supercell, mesh and strain | 13.07 − 13.07 | 0.00 |
| Static bulk modulus (GPa) | supercell, mesh and strain | 190.59 − 189.95 | 0.64 |
| Bulk modulus, quasi-harmonic over volume (GPa) | the fit's range | 183.57 − 183.30 | 0.27 |

A value's bar is the root of the sum of the squares of its changes, and at least one in the last place that is printed.

### The polymorph's values

| At 300 K | Value | Error bar | The bar covers |
| --- | --- | --- | --- |
| Volume expansion, first order (10⁻⁶/K) | 16.5 | ±1.0 | supercell, mesh and strain; the two theories |
| Volume expansion, quasi-harmonic over volume (10⁻⁶/K) | 17.5 | ±1.0 | the two theories; the fit's range |
| Grüneisen parameter, αBV/Cv | 1.09 | ±0.07 | supercell, mesh and strain; the two theories |
| Cp (J/(K mol of atoms)) | 16.68 | ±0.01 | supercell, mesh and strain; the expansion's bar |
| Vibrational entropy (J/(K mol of atoms)) | 13.07 | ±0.01 | supercell, mesh and strain |
| Static bulk modulus (GPa) | 190.0 | ±0.6 | supercell, mesh and strain |
| Bulk modulus, quasi-harmonic over volume (GPa) | 183.3 | ±0.3 | the fit's range |
| Cp (J/(g K)) | 0.629 | ±0.001 | supercell, mesh and strain; the expansion's bar |
| Debye temperature of the hot limit, from the mean square frequency (K) | 943 | not calculated | nothing |

The linear expansion of S16 at 300 K, to first order and in 10⁻⁶/K, is:

| Run | Along a | Along b | Along c | Least principal value | Middle | Greatest |
| --- | --- | --- | --- | --- | --- | --- |
| Main | 4.7 | 5.4 | 7.0 | 4.2 | 5.4 | 7.0 |
| Repeated with other settings | 4.7 | 5.4 | 7.0 | 4.2 | 5.4 | 7.0 |

No bar covers anharmonicity beyond the quasi-harmonic level or the functional's error. The potential has no spins, so magnetic order, its heat capacity and its coupling to the lattice are left out. No separate long-range electric term is added to the phonons, so the splitting of longitudinal from transverse optical modes is missing at Γ and rough near it. Values above room temperature assume that the phase survives.

## Thermal conductivity of the lattice of polymorph S16

The phonons here are calculated in the learned interatomic potential that was used for the structure search.

Phonons carry heat in two ways. Each mode travels as a particle until it is scattered, which gives κ = Σ c·v·v·τ/V from its heat capacity c, group velocity v and lifetime τ. Where branches lie closer together than their widths, heat also passes between them like a wave. That second part, the coherence, comes from the terms of the Green–Kubo formula that join two different branches at one wave vector, each weighted by a Lorentzian of their difference in frequency with the sum of their widths. It is negligible in simple crystals, but its share grows with temperature, and it can dominate in large or soft cells. Both need the modes' widths, and so the cubic part of the energy.

### Polymorph S16

The structure (24 atoms in the primitive cell) is at rest in the potential, and its harmonic constants come from a supercell of 3432 atoms.

#### How anharmonic it is

Six supercells were drawn at each temperature from the harmonic phonons' own distribution of displacements, with zero-point motion and without modes under 0.3 THz. The measure is the rms of the force that the harmonic constants miss, over the rms of the whole force. The test's supercell is smaller than the phonons', and has harmonic constants of its own. Perturbation theory is taken here to be rough where that passes 0.4.

| T (K) | All atoms | O | Al | K | Gd |
| --- | --- | --- | --- | --- | --- |
| 100 | 0.169 | 0.161 | 0.179 | 0.128 | 0.194 |
| 300 | 0.187 | 0.175 | 0.201 | 0.145 | 0.262 |
| 600 | 0.265 | 0.259 | 0.267 | 0.218 | 0.342 |

#### Third-order force constants

Each atom of the primitive cell was moved by ±0.03 Å along each axis, together with each atom within 4.88 Å of it, in a supercell of 216 atoms. That took 47,952 supercells. From the force F on a third atom, Φ = −[F(+,+) − F(+,−) − F(−,+) + F(−,−)]/(4h²), where h is the step. The constants were kept for the 35,724 ordered sets of three atoms, the first in the primitive cell, that all lie within that range of one another. They should not depend on the order of the three, and averaging over the orders changed them by 0.45%. They should also sum to zero over any one atom, since moving the whole crystal costs nothing. The cut-off breaks that rule slightly, and restoring it changed them by 0.81%.

#### Widths

A mode decays into two others, or merges with one, at a rate given by the golden rule, and its width is that rate over 2π. The sum runs over a mesh of 224 wave vectors, of which 86 are distinct, with tetrahedra for the conservation of energy. Natural isotopes add a width that doesn't depend on temperature. Widths here are full widths in THz, and a lifetime is τ = 1/(2π × width). These are the optical modes at Γ. The rule fails for a mode that is wider than its frequency, and overstates the isotopes' width in a flat branch. No separate long-range electric term is added to the phonons, so the splitting of longitudinal from transverse optical modes is missing at Γ and rough near it.

| Mode | THz | Width at 100 K | 300 K | 600 K | From isotopes | Lifetime at 300 K (ps) |
| --- | --- | --- | --- | --- | --- | --- |
| 4 | 2.81 | 0.0090 | 0.0583 | 0.1335 | 0.0001 | 2.72 |
| 5 | 2.86 | 0.0079 | 0.0385 | 0.0848 | 0.0001 | 4.11 |
| 6 | 3.80 | 0.0043 | 0.0293 | 0.0688 | 0.0002 | 5.39 |
| 7 | 5.62 | 0.0109 | 0.0623 | 0.1393 | 0.0042 | 2.39 |
| 8 | 5.98 | 0.0064 | 0.0413 | 0.0951 | 0.0014 | 3.72 |
| 9 | 6.54 | 0.0105 | 0.0646 | 0.1498 | 0.0001 | 2.46 |
| 10 | 6.93 | 0.0048 | 0.0285 | 0.0659 | 0.0019 | 5.23 |
| 11 | 7.04 | 0.0098 | 0.0444 | 0.0990 | 0.0001 | 3.57 |
| 12 | 7.20 | 0.0229 | 0.1150 | 0.2593 | 0.0001 | 1.38 |
| 13 | 7.56 | 0.0247 | 0.1135 | 0.2520 | 0.0004 | 1.40 |
| 14 | 7.72 | 0.0187 | 0.0891 | 0.2014 | 0.0002 | 1.78 |
| 15 | 8.29 | 0.0096 | 0.0500 | 0.1149 | 0.0004 | 3.16 |
| 16 | 8.49 | 0.0246 | 0.1122 | 0.2504 | 0.0007 | 1.41 |
| 17 | 9.05 | 0.0117 | 0.0594 | 0.1377 | 0.0002 | 2.67 |
| 18 | 9.15 | 0.0112 | 0.0662 | 0.1569 | 0.0001 | 2.40 |
| 19 | 9.41 | 0.0121 | 0.0797 | 0.1921 | 0.0001 | 2.00 |
| 20 | 9.61 | 0.0109 | 0.0561 | 0.1291 | 0.0003 | 2.82 |
| 21 | 10.15 | 0.0136 | 0.0608 | 0.1384 | 0.0001 | 2.62 |
| 22 | 10.69 | 0.0141 | 0.0714 | 0.1657 | 0.0001 | 2.22 |
| 23 | 10.83 | 0.0234 | 0.1085 | 0.2475 | 0.0004 | 1.46 |
| 24 | 10.89 | 0.0389 | 0.1670 | 0.3747 | 0.0010 | 0.947 |
| 25 | 11.20 | 0.0315 | 0.1187 | 0.2630 | 0.0010 | 1.33 |
| 26 | 11.46 | 0.0346 | 0.1681 | 0.3876 | 0.0007 | 0.943 |
| 27 | 11.53 | 0.0494 | 0.1491 | 0.3147 | 0.0012 | 1.06 |
| 28 | 11.70 | 0.0450 | 0.1412 | 0.2994 | 0.0010 | 1.12 |
| 29 | 11.73 | 0.0400 | 0.1700 | 0.3885 | 0.0001 | 0.936 |
| 30 | 12.26 | 0.0201 | 0.0965 | 0.2274 | 0.0006 | 1.64 |
| 31 | 12.39 | 0.0302 | 0.1166 | 0.2623 | 0.0004 | 1.36 |
| 32 | 12.43 | 0.0198 | 0.0915 | 0.2139 | 0.0008 | 1.72 |
| 33 | 12.81 | 0.0312 | 0.1061 | 0.2340 | 0.0005 | 1.49 |
| 34 | 13.04 | 0.0323 | 0.1209 | 0.2685 | 0.0007 | 1.31 |
| 35 | 13.17 | 0.0466 | 0.1674 | 0.3702 | 0.0018 | 0.941 |
| 36 | 13.31 | 0.0574 | 0.1982 | 0.4323 | 0.0007 | 0.800 |
| 37 | 13.38 | 0.0362 | 0.1277 | 0.2783 | 0.0005 | 1.24 |
| 38 | 13.85 | 0.0669 | 0.2092 | 0.4458 | 0.0009 | 0.758 |
| 39 | 13.86 | 0.0643 | 0.1931 | 0.4042 | 0.0002 | 0.823 |
| 40 | 14.50 | 0.0452 | 0.1354 | 0.2868 | 0.0003 | 1.17 |
| 41 | 14.57 | 0.0528 | 0.1773 | 0.3782 | 0.0005 | 0.895 |
| 42 | 14.73 | 0.0426 | 0.1207 | 0.2482 | 0.0006 | 1.31 |
| 43 | 15.00 | 0.0570 | 0.1471 | 0.3008 | 0.0013 | 1.07 |
| 44 | 15.35 | 0.0531 | 0.1560 | 0.3252 | 0.0013 | 1.01 |
| 45 | 15.42 | 0.0544 | 0.1626 | 0.3400 | 0.0015 | 0.970 |
| 46 | 15.91 | 0.1683 | 0.4516 | 0.9131 | 0.0013 | 0.351 |
| 47 | 16.18 | 0.0829 | 0.1928 | 0.3811 | 0.0005 | 0.823 |
| 48 | 16.30 | 0.1004 | 0.2138 | 0.4155 | 0.0006 | 0.742 |
| 49 | 16.78 | 0.0901 | 0.1984 | 0.3857 | 0.0014 | 0.797 |
| 50 | 16.97 | 0.0951 | 0.2019 | 0.3884 | 0.0004 | 0.787 |
| 51 | 17.22 | 0.1875 | 0.4614 | 0.9143 | 0.0014 | 0.344 |
| 52 | 17.56 | 0.0675 | 0.1358 | 0.2581 | 0.0015 | 1.16 |
| 53 | 17.64 | 0.0526 | 0.1173 | 0.2282 | 0.0022 | 1.33 |
| 54 | 18.59 | 0.1045 | 0.2070 | 0.3904 | 0.0007 | 0.766 |
| 55 | 18.62 | 0.1129 | 0.2267 | 0.4334 | 0.0009 | 0.699 |
| 56 | 18.73 | 0.1136 | 0.2167 | 0.4055 | 0.0015 | 0.729 |
| 57 | 18.94 | 0.1327 | 0.2559 | 0.4803 | 0.0010 | 0.620 |
| 58 | 19.20 | 0.0971 | 0.1798 | 0.3347 | 0.0016 | 0.877 |
| 59 | 19.57 | 0.0965 | 0.1734 | 0.3193 | 0.0029 | 0.903 |
| 60 | 19.94 | 0.1007 | 0.1668 | 0.3001 | 0.0011 | 0.948 |
| 61 | 20.36 | 0.1113 | 0.1860 | 0.3358 | 0.0011 | 0.851 |
| 62 | 20.39 | 0.1666 | 0.2755 | 0.4948 | 0.0004 | 0.577 |
| 63 | 21.66 | 0.1283 | 0.2249 | 0.4118 | 0.0053 | 0.691 |
| 64 | 21.80 | 0.1224 | 0.2016 | 0.3619 | 0.0032 | 0.777 |
| 65 | 22.59 | 0.1739 | 0.2647 | 0.4631 | 0.0027 | 0.595 |
| 66 | 22.65 | 0.2775 | 0.4435 | 0.7830 | 0.0015 | 0.358 |
| 67 | 23.03 | 0.2674 | 0.4466 | 0.8037 | 0.0033 | 0.354 |
| 68 | 23.10 | 0.2285 | 0.3918 | 0.7096 | 0.0024 | 0.404 |
| 69 | 23.62 | 0.2479 | 0.3554 | 0.6073 | 0.0086 | 0.437 |
| 70 | 25.00 | 0.2042 | 0.2865 | 0.4831 | 0.0003 | 0.555 |
| 71 | 25.16 | 0.1980 | 0.3202 | 0.5617 | 0.0015 | 0.495 |
| 72 | 26.48 | 0.2428 | 0.3574 | 0.6074 | 0.0023 | 0.442 |

Over the whole mesh at 300 K, with the branches numbered by frequency and the means weighted by heat capacity:

| Branch | Mean THz | Heat capacity (kJ/(m³ K)) | Mean speed (km/s) | Mean width (THz) | Particle conductivity (mW/(m K)) |
| --- | --- | --- | --- | --- | --- |
| 1 | 2.07 | 59.1 | 0.920 | 0.0295 | 1035.1 |
| 2 | 2.28 | 58.9 | 0.972 | 0.0269 | 1001.6 |
| 3 | 3.03 | 58.4 | 1.141 | 0.0246 | 626.5 |
| 4 | 4.18 | 57.6 | 2.355 | 0.0536 | 436.7 |
| 5 | 4.57 | 57.2 | 2.095 | 0.0593 | 369.0 |
| 6 | 5.19 | 56.5 | 1.955 | 0.0642 | 282.6 |
| 7 | 5.69 | 55.9 | 1.579 | 0.0547 | 203.0 |
| 8 | 6.16 | 55.2 | 1.579 | 0.0578 | 207.5 |
| 9 | 6.59 | 54.6 | 1.335 | 0.0588 | 119.0 |
| 10 | 7.01 | 54.0 | 1.512 | 0.0669 | 126.6 |
| 11 | 7.34 | 53.4 | 1.536 | 0.0712 | 127.0 |
| 12 | 7.75 | 52.8 | 1.293 | 0.0821 | 86.8 |
| 13 | 8.08 | 52.2 | 1.181 | 0.0854 | 72.7 |
| 14 | 8.28 | 51.8 | 1.009 | 0.0848 | 47.5 |
| 15 | 8.58 | 51.3 | 1.093 | 0.0761 | 56.9 |
| 16 | 8.79 | 50.9 | 1.190 | 0.0790 | 65.9 |
| 17 | 9.06 | 50.4 | 1.269 | 0.0753 | 75.3 |
| 18 | 9.29 | 50.0 | 1.162 | 0.0806 | 63.4 |
| 19 | 9.54 | 49.5 | 1.186 | 0.0809 | 61.4 |
| 20 | 9.74 | 49.1 | 1.230 | 0.0806 | 64.7 |
| 21 | 10.00 | 48.6 | 1.332 | 0.0902 | 63.5 |
| 22 | 10.25 | 48.1 | 1.483 | 0.0996 | 72.6 |
| 23 | 10.56 | 47.4 | 1.221 | 0.1019 | 62.1 |
| 24 | 10.78 | 47.0 | 1.146 | 0.1043 | 44.6 |
| 25 | 11.03 | 46.5 | 1.021 | 0.1121 | 36.2 |
| 26 | 11.25 | 46.0 | 0.769 | 0.1335 | 16.6 |
| 27 | 11.46 | 45.6 | 0.831 | 0.1356 | 17.8 |
| 28 | 11.64 | 45.2 | 0.861 | 0.1334 | 17.6 |
| 29 | 11.88 | 44.7 | 0.778 | 0.1388 | 17.0 |
| 30 | 12.12 | 44.2 | 0.931 | 0.1143 | 23.5 |
| 31 | 12.33 | 43.7 | 1.015 | 0.1110 | 30.6 |
| 32 | 12.58 | 43.2 | 1.001 | 0.1114 | 27.5 |
| 33 | 12.90 | 42.5 | 1.091 | 0.1263 | 26.4 |
| 34 | 13.14 | 42.0 | 0.864 | 0.1540 | 15.5 |
| 35 | 13.34 | 41.5 | 0.874 | 0.1597 | 15.0 |
| 36 | 13.56 | 41.0 | 1.025 | 0.1601 | 18.5 |
| 37 | 13.77 | 40.6 | 0.908 | 0.1598 | 15.2 |
| 38 | 13.97 | 40.1 | 0.951 | 0.1647 | 15.4 |
| 39 | 14.17 | 39.7 | 0.944 | 0.1719 | 17.0 |
| 40 | 14.44 | 39.1 | 0.972 | 0.1562 | 18.1 |
| 41 | 14.70 | 38.5 | 0.863 | 0.1398 | 16.7 |
| 42 | 14.95 | 37.9 | 0.825 | 0.1446 | 12.5 |
| 43 | 15.17 | 37.5 | 0.927 | 0.1546 | 15.2 |
| 44 | 15.42 | 36.9 | 0.942 | 0.1619 | 14.8 |
| 45 | 15.65 | 36.4 | 1.033 | 0.1922 | 13.5 |
| 46 | 15.87 | 35.9 | 1.078 | 0.1905 | 16.5 |
| 47 | 16.13 | 35.3 | 1.000 | 0.2043 | 13.4 |
| 48 | 16.36 | 34.8 | 1.028 | 0.1928 | 14.3 |
| 49 | 16.63 | 34.2 | 0.888 | 0.1924 | 10.8 |
| 50 | 17.01 | 33.4 | 1.273 | 0.1933 | 21.9 |
| 51 | 17.34 | 32.7 | 1.351 | 0.2085 | 24.3 |
| 52 | 17.67 | 32.0 | 0.900 | 0.2192 | 10.9 |
| 53 | 17.91 | 31.5 | 0.919 | 0.2202 | 9.2 |
| 54 | 18.20 | 30.9 | 0.992 | 0.2338 | 9.5 |
| 55 | 18.52 | 30.2 | 1.139 | 0.2423 | 11.3 |
| 56 | 18.87 | 29.5 | 1.075 | 0.2517 | 12.4 |
| 57 | 19.22 | 28.7 | 1.008 | 0.2637 | 9.1 |
| 58 | 19.44 | 28.3 | 0.893 | 0.2836 | 6.2 |
| 59 | 19.75 | 27.7 | 1.053 | 0.3414 | 6.7 |
| 60 | 20.23 | 26.7 | 1.246 | 0.2998 | 9.7 |
| 61 | 20.63 | 25.9 | 1.450 | 0.2637 | 13.2 |
| 62 | 21.01 | 25.2 | 1.397 | 0.2716 | 11.9 |
| 63 | 21.80 | 23.7 | 0.766 | 0.3025 | 3.1 |
| 64 | 22.16 | 23.0 | 1.113 | 0.3434 | 5.9 |
| 65 | 22.61 | 22.2 | 1.024 | 0.3618 | 4.8 |
| 66 | 23.16 | 21.3 | 0.747 | 0.3905 | 2.4 |
| 67 | 23.49 | 20.7 | 0.659 | 0.3798 | 1.7 |
| 68 | 23.90 | 20.0 | 1.315 | 0.3730 | 10.8 |
| 69 | 24.43 | 19.1 | 1.590 | 0.3476 | 15.3 |
| 70 | 25.30 | 17.7 | 0.815 | 0.3407 | 2.4 |
| 71 | 25.76 | 17.0 | 1.389 | 0.3773 | 6.9 |
| 72 | 26.79 | 15.6 | 0.971 | 0.3725 | 3.6 |

The heat capacity comes to 2.87 MJ/(m³ K), and the last column to 6.04 W/(m K). The mean mode moves at 1.16 km/s and has a width of 0.14 THz, against a mean spacing between branches of 27.41/72 = 0.38 THz. Weighted by the particle conductivity, the median speed is 3.37 km/s, the median lifetime 4.2 ps and the median mean free path 13 nm.

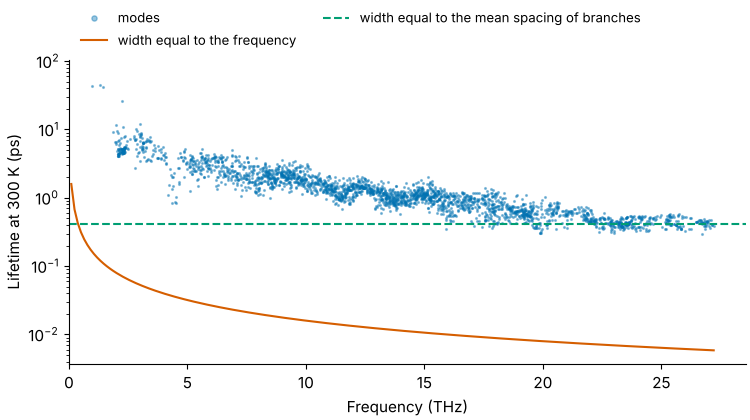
The lifetimes at 300 K of 2,500 modes of S16, picked at random from the mesh's distinct wave vectors. Modes below the dashed line overlap their neighbours, as do some above it where branches crowd. Below the solid line a mode would hardly oscillate, and none of those drawn lies there.

#### The conductivity

Conductivities are in W/(m K). x, y and z are the Cartesian axes in which the conventional cell's unit vectors are a = (−1.000, 0.000, 0.000), b = (0.000, 1.000, 0.000), c = (0.437, 0.000, −0.899).

| T (K) | xx | yy | zz | yz | xz | xy | Mean as particles | Mean between branches | Mean in total | Width ÷ frequency, capped at 100%, mean by heat capacity |
| --- | --- | --- | --- | --- | --- | --- | --- | --- | --- | --- |
| 50 | 73.258 | 55.117 | 188.090 | 0.000 | 23.632 | 0.000 | 105.480 | 0.009 | 105.488 | 0.1% |
| 100 | 27.144 | 16.104 | 40.191 | 0.000 | 2.200 | 0.000 | 27.714 | 0.099 | 27.813 | 0.2% |
| 150 | 16.542 | 8.584 | 19.634 | 0.000 | 0.702 | 0.000 | 14.643 | 0.277 | 14.920 | 0.4% |
| 200 | 12.038 | 6.045 | 12.945 | 0.000 | 0.365 | 0.000 | 9.863 | 0.480 | 10.343 | 0.7% |
| 300 | 8.234 | 4.289 | 8.080 | 0.000 | 0.170 | 0.000 | 6.041 | 0.827 | 6.868 | 1.1% |
| 400 | 6.583 | 3.648 | 6.195 | 0.000 | 0.109 | 0.000 | 4.409 | 1.067 | 5.476 | 1.5% |
| 500 | 5.648 | 3.310 | 5.200 | 0.000 | 0.080 | 0.000 | 3.490 | 1.229 | 4.719 | 2.0% |
| 600 | 5.036 | 3.095 | 4.581 | 0.000 | 0.064 | 0.000 | 2.894 | 1.343 | 4.237 | 2.4% |
| 750 | 4.426 | 2.882 | 3.991 | 0.000 | 0.050 | 0.000 | 2.308 | 1.459 | 3.767 | 3.0% |
| 900 | 4.016 | 2.739 | 3.611 | 0.000 | 0.041 | 0.000 | 1.921 | 1.534 | 3.455 | 3.6% |

At 300 K the principal values are 4.29, 7.97 and 8.34, and the terms between branches give 12% of the mean. From 300 to 600 K the mean goes as T to the power −0.70, where particles with a classical heat capacity would give −1. The value at 50 K hangs on few modes, and is the least sure.

With the heat capacity C, the mean conductivity gives the diffusivity κ/C, which sets how fast a change of temperature spreads, and the effusivity √(κC), which sets how much heat a surface takes up.

| T (K) | κ (W/(m K)) | C (MJ/(m³ K)) | Diffusivity (mm²/s) | Effusivity (W √s/(m² K)) |
| --- | --- | --- | --- | --- |
| 100 | 27.8 | 0.718 | 38.8 | 4470 |
| 300 | 6.87 | 2.87 | 2.40 | 4440 |
| 600 | 4.24 | 3.83 | 1.11 | 4030 |

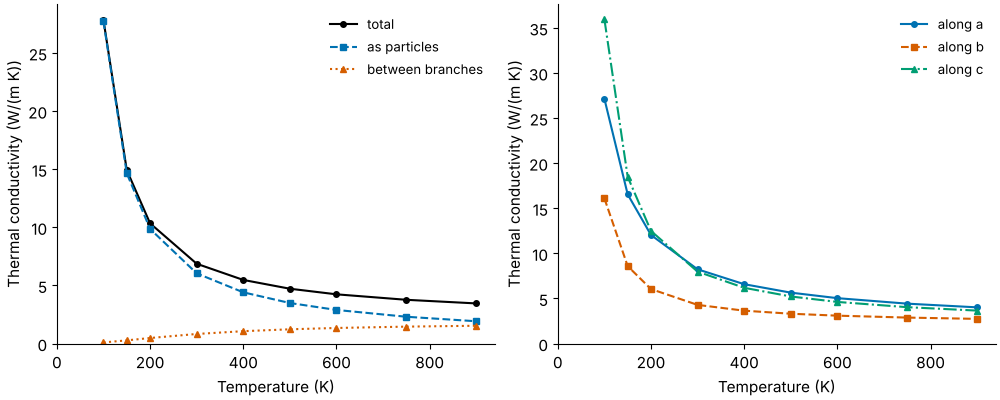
The lattice's thermal conductivity of S16, from the first run (on a mesh, with Lorentzian lines), as the mean over directions with its two parts (left), and in total along the conventional cell's axes (right).

#### Which phonons carry it

| Frequency (THz) | Particle conductivity at 300 K (mW/(m K)) |
| --- | --- |
| 0.00 to 1.36 | 831.9 |
| 1.36 to 2.72 | 1657.9 |
| 2.72 to 4.08 | 616.9 |
| 4.08 to 5.44 | 642.5 |
| 5.44 to 6.80 | 530.8 |
| 6.80 to 8.16 | 395.3 |
| 8.16 to 9.52 | 366.0 |
| 9.52 to 10.88 | 333.5 |
| 10.88 to 12.25 | 134.4 |
| 12.25 to 13.61 | 117.7 |
| 13.61 to 14.97 | 98.8 |
| 14.97 to 16.33 | 83.7 |
| 16.33 to 17.69 | 71.2 |
| 17.69 to 19.05 | 44.7 |
| 19.05 to 20.41 | 33.5 |
| 20.41 to 21.77 | 26.4 |
| 21.77 to 23.13 | 13.5 |
| 23.13 to 24.49 | 26.8 |
| 24.49 to 25.85 | 7.7 |
| 25.85 to 27.21 | 7.7 |

| Mean free path up to (nm) | Share of the particle conductivity |
| --- | --- |
| 0.48 | 0.4% |
| 0.96 | 2.6% |
| 1.9 | 8.9% |
| 3.9 | 20.4% |
| 7.7 | 38.9% |
| 15 | 53.0% |
| 31 | 60.9% |
| 62 | 67.1% |
| 124 | 74.2% |
| 247 | 93.5% |

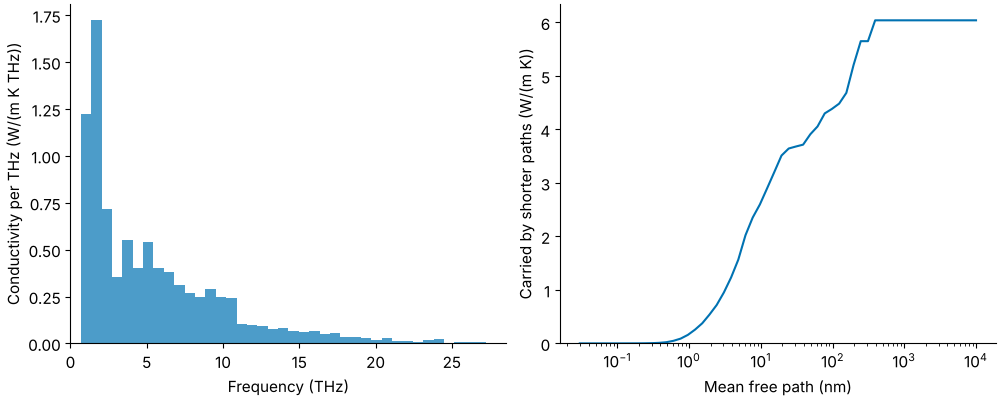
Which phonons of S16 carry the particle part of the conductivity at 300 K, by frequency (left) and accumulated over mean free path (right). Half of it comes from under 4.0 THz, and half from paths shorter than 13 nm.

Walls a distance L apart add a rate of about v/L to each mode. This is the mean conductivity with them, taking the terms between branches as unchanged, beside that of an isotopically pure crystal.

| T (K) | Large crystal | L = 10 nm | L = 30 nm | L = 100 nm | L = 1,000 nm | No isotopes |
| --- | --- | --- | --- | --- | --- | --- |
| 100 | 27.8 | 2.24 | 4.49 | 8.05 | 17.1 | 29.4 |
| 300 | 6.87 | 3.32 | 4.29 | 5.24 | 6.50 | 6.93 |
| 600 | 4.24 | 3.02 | 3.43 | 3.80 | 4.17 | 4.25 |

#### Convergence

At 300 K, as means over directions in W/(m K):

| Run | Wave vectors | Range of the constants (Å) | As particles | Between branches | Total |
| --- | --- | --- | --- | --- | --- |
| Main | 224 | 4.88 | 6.041 | 0.827 | 6.868 |
| Coarser mesh | 100 | 4.88 | 5.157 | 0.850 | 6.007 |
| Coarser mesh and shorter range | 100 | 4.00 | 5.180 | 0.857 | 6.038 |

The runs' differences give an error bar on the mean at 300 K. Where the finer mesh gives more, what a mesh misses is taken to go as its spacing.

| Source | Arithmetic | Change (W/(m K)) |
| --- | --- | --- |
| Mesh, carried on to an endless one | (6.868 − 6.007)/(∛(224/100) − 1) | 2.792 |
| Range of the constants | 6.038 − 6.007 | 0.031 |

The root of the sum of their squares is 2.792 W/(m K).

A finite mesh misses the longest sound waves, and relaxation times treat collisions that keep the crystal momentum as if they resisted the flow. Both tend to make the value too low, and leaving out four-phonon scattering and defects makes it too high.

### The polymorph's values

At 300 K the mean is 7 ± 3 W/(m K). That bar is the mean's alone, and covers the mesh and the range of the third-order constants, but those constants weren't tested against DFT for S16. It doesn't cover the harmonic supercell's size, four-phonon scattering, the shift of frequencies with temperature or defects, which may matter more.

At 300 K S16 conducts 8.23, 4.29 and 7.98 W/(m K) along its conventional axes a, b and c. Half of its particle part comes from mean free paths under 13 nm, and grains of 30 nm would bring the mean down to 4.29 W/(m K).

In S16 a coarser mesh changes the value at 300 K by −13%, so it isn't converged to better than that. The potential has no spins, so magnetic order, its heat capacity and its coupling to the lattice are left out. No separate long-range electric term is added to the phonons, so the splitting of longitudinal from transverse optical modes is missing at Γ and rough near it. The values are for a perfect crystal, and assume that the phase survives at each temperature.

## Powder patterns and thermal motion of polymorph S16

DFT here is VASP in r²SCAN+rVV10.

The phonons here are calculated in the learned interatomic potential that was used for the structure search.

A powder pattern is how a laboratory would recognise the phase. The lines' places follow from the cell by Bragg's law, λ = 2d sin θ, and their strengths from the structure factor F = Σ f·exp(−2π² g·U·g)·exp(2πi g·r), summed over the atoms. Here g is the reciprocal vector of length 1/d, r an atom's place, U its tensor of mean square displacements, and f its scattering strength. For X-rays f starts at the atomic number and falls with sin θ/λ, and for neutrons it's a fixed length, which doesn't grow with the atomic number. Both come from standard tables for neutral, natural atoms. The wavelength is set to λ = 1.5406 Å (copper Kα₁) throughout.

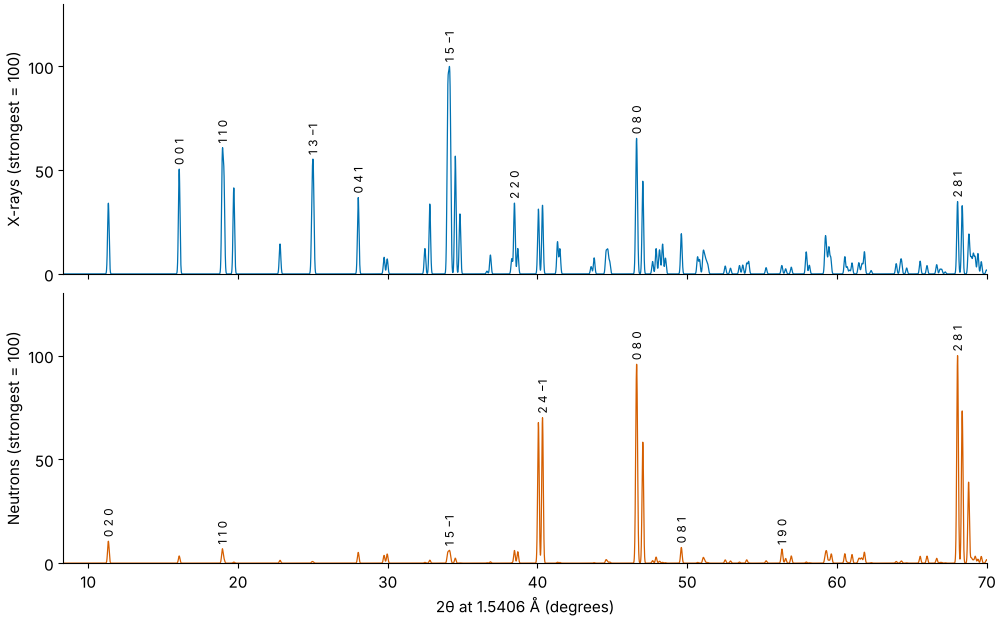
The calculated powder pattern of S16, for X-rays (top) and neutrons (bottom). Lines are given a full width of 0.12°, and some strong peaks are labelled, in the conventional cell of S16, by the reflection that adds the most at their top.

### Polymorph S16

DFT's static cell, in Cm, has a = 5.436, b = 15.527 and c = 6.103 Å, with α = 90.0°, β = 116.0° and γ = 90.0°. The thermal strain comes from the learned potential's phonons in twelve strained cells. To first order it is the elastic compliance times Σ E·γ/V, where E is a mode's energy with its zero-point part, γ its Grüneisen tensor and V the volume. At 300 K that gives 0.35%, 0.36% and 0.41% along a, b and c. The cell then has a = 5.455, b = 15.583 and c = 6.128 Å, with α = 90.0°, β = 116.0° and γ = 90.0°, which is 1.1% larger in volume. The fractional coordinates are left as DFT's.

#### Thermal motion

An atom of mass m has U = Σ E·e·e*/(m·ω²), averaged over the mesh's wave vectors and summed over the branches, where E is a mode's energy with its zero-point part and e the atom's part of its eigenvector. These come from the learned potential's harmonic phonons, on a mesh of 12×10×6. A finite mesh misses a little of the longest waves' motion. At 300 K the distinct sites have the following, in Å², with B = 8π²U for the mean.

| Element and Wyckoff letter | x | y | z | Least U | Middle | Greatest | Mean U | B |
| --- | --- | --- | --- | --- | --- | --- | --- | --- |
| O b | 0.8772 | 0.7580 | 0.7415 | 0.0030 | 0.0035 | 0.0037 | 0.0034 | 0.27 |
| O b | 0.1407 | 0.7567 | 0.2623 | 0.0030 | 0.0036 | 0.0042 | 0.0036 | 0.28 |
| O b | 0.0039 | 0.6299 | 0.5065 | 0.0031 | 0.0038 | 0.0065 | 0.0044 | 0.35 |
| O b | 0.5174 | 0.6303 | 0.5063 | 0.0032 | 0.0035 | 0.0057 | 0.0042 | 0.33 |
| O b | 0.7478 | 0.6187 | 0.9955 | 0.0031 | 0.0041 | 0.0056 | 0.0043 | 0.34 |
| O b | 0.2669 | 0.6184 | 0.9973 | 0.0031 | 0.0039 | 0.0060 | 0.0044 | 0.34 |
| O a | 0.1558 | 0.0000 | 0.3041 | 0.0026 | 0.0047 | 0.0059 | 0.0044 | 0.35 |
| O a | 0.8947 | 0.0000 | 0.7200 | 0.0026 | 0.0052 | 0.0080 | 0.0053 | 0.42 |
| Al b | 0.0099 | 0.6871 | 0.0010 | 0.0029 | 0.0030 | 0.0032 | 0.0030 | 0.24 |
| Al b | 0.0097 | 0.7499 | 0.5039 | 0.0027 | 0.0031 | 0.0033 | 0.0030 | 0.24 |
| Al b | 0.6361 | 0.6148 | 0.2540 | 0.0029 | 0.0035 | 0.0037 | 0.0034 | 0.27 |
| Al b | 0.3698 | 0.6147 | 0.7370 | 0.0028 | 0.0035 | 0.0036 | 0.0033 | 0.26 |
| K a | 0.6360 | 0.0000 | 0.2659 | 0.0046 | 0.0062 | 0.0062 | 0.0057 | 0.45 |
| Gd a | 0.3117 | 0.0000 | 0.6974 | 0.0040 | 0.0073 | 0.0079 | 0.0064 | 0.50 |

| T (K) | Mean U of O | Mean U of Al | Mean U of K | Mean U of Gd |
| --- | --- | --- | --- | --- |
| 0 | 0.0025 | 0.0017 | 0.0022 | 0.0012 |
| 100 | 0.0027 | 0.0019 | 0.0027 | 0.0023 |
| 200 | 0.0033 | 0.0024 | 0.0040 | 0.0043 |
| 300 | 0.0042 | 0.0032 | 0.0057 | 0.0064 |
| 400 | 0.0051 | 0.0040 | 0.0074 | 0.0084 |
| 600 | 0.0072 | 0.0056 | 0.0108 | 0.0126 |
| 900 | 0.0104 | 0.0083 | 0.0161 | 0.0189 |

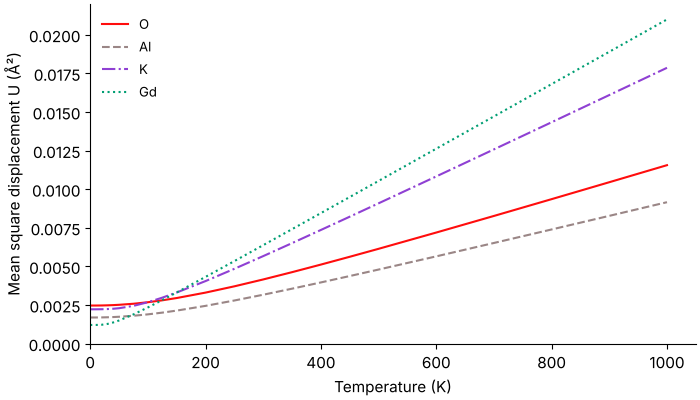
The harmonic mean square displacement along one direction in S16, averaged over directions and over each element's atoms. What remains at 0 K is zero-point motion.

#### The strongest X-ray line, worked through

For 1 3 1, d = 2.6347 Å, so 2θ = 34.00° and sin θ/λ = 0.1898 per Å. Each element's sum is over its atoms in the calculated cell of 24, and holds their phases and thermal factors.

| Element | f (electrons) | Sum, real part | Imaginary part |
| --- | --- | --- | --- |
| O | 5.80 | −1.450 | −0.235 |
| Al | 9.32 | 3.545 | 0.106 |
| K | 14.04 | 0.804 | −0.570 |
| Gd | 53.28 | 0.983 | 0.056 |

Adding f times each sum gives |F| = 88.5 electrons. The line's strength is |F|² times the number of equivalent reflections, 4, times the Lorentz and polarisation factor (1 + cos²2θ)/(sin²θ·cos θ) = 20.6. Neutrons have the same form without the factor 1 + cos²2θ.

#### Lines

From 2θ = 3.1° to 70°, 110 distinct reflections reach 1% of the strongest for X-rays or for neutrons. Reflections that overlap are listed apart.

| h k l | d (Å) | 2θ (°) | Equivalents | X-ray F (electrons) | X-ray strength (strongest = 100) | Neutron F (fm) | Neutron strength (strongest = 100) |
| --- | --- | --- | --- | --- | --- | --- | --- |
| 0 2 0 | 7.7913 | 11.35 | 2 | 29.7 | 55.0 | 10.9 | 14.4 |
| 0 0 1 | 5.5084 | 16.08 | 2 | 51.5 | 81.4 | 8.8 | 4.7 |
| 1 1 0 | 4.6774 | 18.96 | 4 | 44.7 | 87.8 | 10.2 | 9.2 |
| 1 1 −1 | 4.6515 | 19.06 | 4 | 40.4 | 70.8 | 5.2 | 2.4 |
| 0 2 1 | 4.4978 | 19.72 | 4 | 40.7 | 66.9 | 2.9 | 0.7 |
| 0 4 0 | 3.8956 | 22.81 | 2 | 39.5 | 23.3 | 7.8 | 1.9 |
| 1 3 0 | 3.5657 | 24.95 | 4 | 47.2 | 55.2 | 4.1 | 0.9 |
| 1 3 −1 | 3.5541 | 25.03 | 4 | 52.3 | 67.3 | 3.3 | 0.6 |
| 0 4 1 | 3.1806 | 28.03 | 4 | 55.3 | 59.3 | 13.1 | 7.0 |
| 1 1 1 | 3.0000 | 29.76 | 4 | 27.5 | 12.9 | 11.8 | 5.1 |
| 1 1 −2 | 2.9795 | 29.97 | 4 | 26.3 | 11.6 | 12.8 | 6.0 |
| 0 0 2 | 2.7542 | 32.48 | 2 | 52.8 | 19.7 | 5.7 | 0.5 |
| 2 0 −1 | 2.7275 | 32.81 | 2 | 88.7 | 54.3 | 11.3 | 2.0 |
| 1 3 1 | 2.6347 | 34.00 | 4 | 88.5 | 100.0 | 13.4 | 5.2 |
| 1 5 0 | 2.6302 | 34.06 | 4 | 68.4 | 59.7 | 9.5 | 2.6 |
| 1 5 −1 | 2.6256 | 34.12 | 4 | 84.1 | 89.6 | 13.6 | 5.3 |
| 1 3 −2 | 2.6208 | 34.19 | 4 | 81.1 | 83.0 | 11.1 | 3.5 |
| 0 6 0 | 2.5971 | 34.51 | 2 | 34.9 | 7.5 | 8.8 | 1.1 |
| 0 2 2 | 2.5967 | 34.51 | 4 | 82.4 | 84.0 | 8.9 | 2.2 |
| 2 2 −1 | 2.5743 | 34.82 | 4 | 62.0 | 46.6 | 2.3 | 0.1 |
| 2 0 0 | 2.4518 | 36.62 | 2 | 20.0 | 2.2 | 4.6 | 0.3 |
| 2 0 −2 | 2.4368 | 36.86 | 2 | 52.4 | 14.7 | 8.4 | 0.9 |
| 0 6 1 | 2.3491 | 38.28 | 4 | 34.6 | 11.8 | 3.2 | 0.2 |
| 2 2 0 | 2.3387 | 38.46 | 4 | 75.1 | 55.0 | 19.1 | 8.3 |
| 2 2 −2 | 2.3257 | 38.68 | 4 | 45.3 | 19.7 | 18.2 | 7.5 |
| 0 4 2 | 2.2489 | 40.06 | 4 | 75.2 | 50.3 | 65.8 | 92.3 |
| 2 4 −1 | 2.2343 | 40.33 | 4 | 77.9 | 53.3 | 67.4 | 95.4 |
| 1 5 1 | 2.1824 | 41.34 | 4 | 54.8 | 24.9 | 5.3 | 0.6 |
| 1 5 −2 | 2.1745 | 41.49 | 4 | 48.6 | 19.4 | 4.8 | 0.5 |
| 2 4 0 | 2.0750 | 43.58 | 4 | 27.8 | 5.7 | 1.3 | 0.0 |
| 2 4 −2 | 2.0659 | 43.78 | 4 | 41.4 | 12.5 | 4.2 | 0.3 |
| 1 1 2 | 2.0310 | 44.58 | 4 | 47.0 | 15.5 | 11.0 | 2.1 |
| 1 7 0 | 2.0270 | 44.67 | 4 | 38.9 | 10.5 | 7.3 | 0.9 |
| 1 7 −1 | 2.0249 | 44.72 | 4 | 36.8 | 9.4 | 2.1 | 0.1 |
| 1 1 −3 | 2.0204 | 44.82 | 4 | 35.4 | 8.7 | 6.4 | 0.7 |
| 0 8 0 | 1.9478 | 46.59 | 2 | 149.0 | 70.4 | 97.7 | 78.0 |
| 2 0 1 | 1.9455 | 46.65 | 2 | 130.0 | 53.5 | 96.8 | 76.4 |
| 2 0 −3 | 1.9306 | 47.03 | 2 | 152.2 | 72.0 | 99.4 | 79.4 |
| 1 3 2 | 1.9056 | 47.69 | 4 | 40.0 | 9.6 | 10.3 | 1.7 |
| 1 3 −3 | 1.8968 | 47.92 | 4 | 57.5 | 19.7 | 16.0 | 4.0 |
| 0 6 2 | 1.8895 | 48.12 | 4 | 40.4 | 9.6 | 6.0 | 0.6 |
| 2 2 1 | 1.8875 | 48.17 | 4 | 44.8 | 11.8 | 7.3 | 0.8 |
| 2 6 −1 | 1.8808 | 48.35 | 4 | 63.0 | 23.1 | 5.8 | 0.5 |
| 2 2 −3 | 1.8739 | 48.54 | 4 | 46.1 | 12.3 | 4.3 | 0.3 |
| 0 8 1 | 1.8364 | 49.60 | 4 | 63.1 | 21.9 | 21.8 | 7.0 |
| 0 0 3 | 1.8361 | 49.61 | 2 | 58.3 | 9.4 | 21.2 | 3.3 |
| 1 7 1 | 1.7996 | 50.69 | 4 | 49.8 | 13.0 | 6.0 | 0.5 |
| 1 7 −2 | 1.7951 | 50.82 | 4 | 45.6 | 10.8 | 2.9 | 0.1 |
| 0 2 3 | 1.7872 | 51.06 | 4 | 54.8 | 15.5 | 15.4 | 3.3 |
| 3 1 −1 | 1.7845 | 51.15 | 4 | 38.9 | 7.8 | 9.8 | 1.3 |
| 2 6 0 | 1.7828 | 51.20 | 4 | 35.4 | 6.4 | 4.5 | 0.3 |
| 3 1 −2 | 1.7801 | 51.28 | 4 | 39.0 | 7.7 | 4.7 | 0.3 |
| 2 6 −2 | 1.7771 | 51.38 | 4 | 34.4 | 6.0 | 5.4 | 0.4 |
| 2 4 1 | 1.7405 | 52.54 | 4 | 35.6 | 6.1 | 12.6 | 2.1 |
| 2 4 −3 | 1.7298 | 52.89 | 4 | 30.6 | 4.5 | 10.4 | 1.4 |
| 1 5 2 | 1.7118 | 53.49 | 4 | 37.5 | 6.5 | 7.3 | 0.7 |
| 1 5 −3 | 1.7054 | 53.70 | 4 | 38.8 | 6.9 | 3.9 | 0.2 |
| 3 3 −1 | 1.6976 | 53.97 | 4 | 42.1 | 8.1 | 13.0 | 2.2 |
| 3 3 −2 | 1.6939 | 54.10 | 4 | 45.8 | 9.5 | 3.7 | 0.2 |
| 0 4 3 | 1.6609 | 55.26 | 4 | 33.6 | 4.9 | 11.2 | 1.5 |
| 1 9 0 | 1.6326 | 56.31 | 4 | 36.2 | 5.4 | 22.2 | 5.9 |
| 1 9 −1 | 1.6315 | 56.35 | 4 | 19.1 | 1.5 | 18.6 | 4.1 |
| 3 1 0 | 1.6256 | 56.57 | 4 | 31.3 | 4.0 | 16.0 | 3.1 |
| 3 1 −3 | 1.6158 | 56.94 | 4 | 36.2 | 5.3 | 20.1 | 4.7 |
| 0 8 2 | 1.5903 | 57.94 | 4 | 66.6 | 17.1 | 8.1 | 0.8 |
| 2 8 −1 | 1.5851 | 58.15 | 4 | 41.9 | 6.7 | 4.7 | 0.3 |
| 3 3 0 | 1.5591 | 59.21 | 4 | 76.1 | 21.3 | 20.1 | 4.5 |
| 0 10 0 | 1.5583 | 59.25 | 2 | 60.6 | 6.8 | 8.5 | 0.4 |
| 2 6 1 | 1.5571 | 59.30 | 4 | 41.9 | 6.4 | 23.5 | 6.1 |
| 3 5 −1 | 1.5563 | 59.33 | 4 | 41.6 | 6.3 | 7.5 | 0.6 |
| 3 5 −2 | 1.5534 | 59.46 | 4 | 74.2 | 20.1 | 12.7 | 1.8 |
| 3 3 −3 | 1.5505 | 59.58 | 4 | 57.7 | 12.1 | 11.5 | 1.5 |
| 2 6 −3 | 1.5494 | 59.62 | 4 | 5.9 | 0.1 | 21.4 | 5.0 |
| 2 0 2 | 1.5286 | 60.52 | 2 | 87.3 | 13.4 | 34.0 | 6.2 |
| 2 8 0 | 1.5251 | 60.67 | 4 | 39.8 | 5.5 | 8.1 | 0.7 |
| 2 8 −2 | 1.5215 | 60.83 | 4 | 28.9 | 2.9 | 4.6 | 0.2 |
| 2 0 −4 | 1.5178 | 61.00 | 2 | 70.4 | 8.5 | 32.7 | 5.7 |
| 1 1 3 | 1.5081 | 61.43 | 4 | 37.0 | 4.6 | 12.8 | 1.7 |
| 1 7 2 | 1.5074 | 61.46 | 4 | 31.6 | 3.4 | 3.7 | 0.1 |
| 1 9 1 | 1.5066 | 61.50 | 4 | 23.9 | 1.9 | 14.5 | 2.2 |
| 1 9 −2 | 1.5040 | 61.62 | 4 | 23.2 | 1.8 | 16.1 | 2.7 |
| 1 7 −3 | 1.5030 | 61.66 | 4 | 35.7 | 4.3 | 7.5 | 0.6 |
| 1 1 −4 | 1.5020 | 61.71 | 4 | 32.1 | 3.5 | 8.8 | 0.8 |
| 2 2 2 | 1.5000 | 61.80 | 4 | 21.1 | 1.5 | 6.5 | 0.4 |
| 0 10 1 | 1.4994 | 61.83 | 4 | 34.5 | 4.0 | 23.0 | 5.5 |
| 0 6 3 | 1.4993 | 61.83 | 4 | 59.6 | 11.9 | 11.1 | 1.3 |
| 2 2 −4 | 1.4897 | 62.27 | 4 | 28.3 | 2.6 | 5.9 | 0.4 |
| 1 3 3 | 1.4546 | 63.95 | 4 | 50.7 | 8.0 | 10.5 | 1.1 |
| 1 3 −4 | 1.4491 | 64.22 | 4 | 46.4 | 6.6 | 5.6 | 0.3 |
| 3 5 0 | 1.4475 | 64.30 | 4 | 54.7 | 9.2 | 11.7 | 1.3 |
| 3 5 −3 | 1.4406 | 64.65 | 4 | 39.0 | 4.6 | 4.7 | 0.2 |
| 2 4 2 | 1.4230 | 65.55 | 4 | 58.1 | 9.9 | 21.7 | 4.5 |
| 2 4 −4 | 1.4142 | 66.01 | 4 | 47.3 | 6.5 | 22.1 | 4.6 |
| 3 1 1 | 1.4020 | 66.65 | 4 | 50.4 | 7.2 | 18.4 | 3.2 |
| 3 7 −1 | 1.3979 | 66.88 | 4 | 35.0 | 3.5 | 6.8 | 0.4 |
| 3 7 −2 | 1.3958 | 66.99 | 4 | 34.7 | 3.4 | 6.8 | 0.4 |
| 3 1 −4 | 1.3916 | 67.22 | 4 | 23.8 | 1.6 | 5.1 | 0.2 |
| 0 0 4 | 1.3771 | 68.02 | 2 | 118.9 | 19.2 | 101.7 | 46.8 |
| 2 8 1 | 1.3765 | 68.06 | 4 | 120.8 | 39.7 | 103.1 | 96.0 |
| 2 8 −3 | 1.3712 | 68.36 | 4 | 140.3 | 53.1 | 105.5 | 100.0 |
| 4 0 −2 | 1.3638 | 68.78 | 2 | 128.7 | 22.0 | 108.1 | 52.1 |
| 1 5 3 | 1.3627 | 68.84 | 4 | 73.3 | 14.3 | 15.5 | 2.1 |
| 1 11 0 | 1.3609 | 68.94 | 4 | 44.9 | 5.3 | 12.1 | 1.3 |
| 1 11 −1 | 1.3603 | 68.98 | 4 | 54.3 | 7.8 | 15.8 | 2.2 |
| 1 5 −4 | 1.3582 | 69.10 | 4 | 73.2 | 14.1 | 12.4 | 1.4 |
| 0 10 2 | 1.3562 | 69.22 | 4 | 57.5 | 8.7 | 6.4 | 0.4 |
| 0 2 4 | 1.3561 | 69.23 | 4 | 38.7 | 3.9 | 21.6 | 4.1 |
| 2 10 −1 | 1.3530 | 69.41 | 4 | 77.9 | 15.8 | 17.2 | 2.6 |
| 3 3 −4 | 1.3492 | 69.63 | 4 | 60.6 | 9.5 | 22.3 | 4.4 |
| 4 2 −2 | 1.3433 | 69.98 | 4 | 34.9 | 3.1 | 16.3 | 2.3 |

### Limits

Texture, absorption, anomalous scattering and diffuse scattering are left out. The neutron pattern is the nuclei's alone, with no magnetic lines. Neutrons are strongly absorbed by natural Gd, and that absorption is left out. No separate long-range electric term is added to the phonons, so the splitting of longitudinal from transverse optical modes is missing at Γ and rough near it.

DFT did not finish relaxing S16, so its peaks' angles, and their shifts in the learned potential's cell, are for a cell that isn't at DFT's minimum.

## Local structure and the atoms' vibrations of polymorph S16

The phonons here are calculated in the learned interatomic potential that was used for the structure search.

Total scattering and X-ray absorption fine structure see distances between atoms, blurred by vibration. Neighbours tend to move together, so the blur is less than their separate motions would give. For two atoms joined by the unit vector d, the mean square relative displacement is σ² = d·U₁·d + d·U₂·d − 2⟨(d·u₁)(d·u₂)⟩, where U is an atom's own mean square displacement and the last term is summed over all the phonons with their phases.

### Polymorph S16

The phonons are the learned potential's, from a supercell of 3432 atoms and a mesh of 12×10×6 wave vectors. Distances are those of its static structure, with no thermal expansion.

#### Near contacts

Each row is a set of contacts that symmetry makes equal, in the first shell of its two elements. Two elements are listed if their shortest distance is within 1.25 times the larger of their nearest-neighbour distances. A shell ends at the widest gap in their distances that begins within 1.35 times the shortest. σ² is in Å². The last column is the share of the two atoms' separate motion at 300 K that their moving together removes.

| Pair | Length (Å) | In the primitive cell | σ² at 20 K | σ² at 100 K | σ² at 200 K | σ² at 300 K | σ² at 450 K | σ² at 600 K | Correlation |
| --- | --- | --- | --- | --- | --- | --- | --- | --- | --- |
| Al–O | 1.762 | 2 | 0.0023 | 0.0023 | 0.0024 | 0.0025 | 0.0029 | 0.0034 | 59% |
| Al–O | 1.763 | 2 | 0.0023 | 0.0023 | 0.0023 | 0.0025 | 0.0029 | 0.0034 | 60% |
| Al–O | 1.786 | 2 | 0.0023 | 0.0023 | 0.0024 | 0.0027 | 0.0031 | 0.0037 | 51% |
| Al–O | 1.792 | 2 | 0.0024 | 0.0024 | 0.0025 | 0.0027 | 0.0032 | 0.0038 | 55% |
| Al–O | 1.797 | 2 | 0.0025 | 0.0025 | 0.0025 | 0.0028 | 0.0032 | 0.0039 | 55% |
| Al–O | 1.797 | 2 | 0.0024 | 0.0024 | 0.0025 | 0.0028 | 0.0033 | 0.0039 | 50% |
| Al–O | 1.857 | 2 | 0.0029 | 0.0030 | 0.0031 | 0.0035 | 0.0044 | 0.0053 | 47% |
| Al–O | 1.861 | 2 | 0.0030 | 0.0030 | 0.0032 | 0.0037 | 0.0045 | 0.0056 | 48% |
| Al–O | 1.879 | 2 | 0.0031 | 0.0031 | 0.0034 | 0.0039 | 0.0049 | 0.0061 | 42% |
| Al–O | 1.883 | 2 | 0.0030 | 0.0030 | 0.0032 | 0.0036 | 0.0044 | 0.0054 | 44% |
| Al–O | 1.889 | 2 | 0.0030 | 0.0030 | 0.0032 | 0.0036 | 0.0045 | 0.0055 | 43% |
| Al–O | 1.899 | 2 | 0.0031 | 0.0031 | 0.0033 | 0.0038 | 0.0047 | 0.0058 | 42% |
| Al–O | 1.900 | 2 | 0.0031 | 0.0032 | 0.0034 | 0.0039 | 0.0050 | 0.0062 | 43% |
| Al–O | 1.901 | 2 | 0.0031 | 0.0031 | 0.0033 | 0.0038 | 0.0048 | 0.0059 | 41% |
| Al–O | 1.916 | 2 | 0.0033 | 0.0033 | 0.0037 | 0.0043 | 0.0055 | 0.0068 | 36% |
| Al–O | 1.925 | 2 | 0.0035 | 0.0036 | 0.0040 | 0.0047 | 0.0061 | 0.0077 | 38% |
| Al–O | 1.927 | 2 | 0.0034 | 0.0035 | 0.0039 | 0.0046 | 0.0059 | 0.0074 | 32% |
| Al–O | 1.931 | 2 | 0.0034 | 0.0035 | 0.0039 | 0.0046 | 0.0059 | 0.0074 | 32% |
| Al–O | 1.931 | 2 | 0.0036 | 0.0037 | 0.0041 | 0.0049 | 0.0064 | 0.0080 | 39% |
| Al–O | 1.972 | 2 | 0.0034 | 0.0034 | 0.0038 | 0.0044 | 0.0057 | 0.0071 | 29% |
| Al–O | 1.972 | 2 | 0.0037 | 0.0037 | 0.0042 | 0.0051 | 0.0066 | 0.0083 | 30% |
| Al–O | 1.994 | 2 | 0.0036 | 0.0037 | 0.0041 | 0.0049 | 0.0064 | 0.0081 | 27% |
| K–O | 2.497 | 1 | 0.0040 | 0.0041 | 0.0049 | 0.0060 | 0.0082 | 0.0104 | 39% |
| K–O | 2.717 | 1 | 0.0052 | 0.0056 | 0.0073 | 0.0097 | 0.0135 | 0.0176 | 20% |
| K–O | 2.729 | 1 | 0.0052 | 0.0056 | 0.0073 | 0.0096 | 0.0134 | 0.0174 | 20% |
| K–O | 2.736 | 2 | 0.0047 | 0.0050 | 0.0064 | 0.0084 | 0.0116 | 0.0151 | 18% |
| K–O | 2.750 | 2 | 0.0047 | 0.0051 | 0.0066 | 0.0087 | 0.0121 | 0.0157 | 18% |
| K–O | 2.766 | 2 | 0.0047 | 0.0052 | 0.0068 | 0.0090 | 0.0126 | 0.0163 | 14% |
| K–O | 2.804 | 2 | 0.0047 | 0.0051 | 0.0067 | 0.0088 | 0.0122 | 0.0159 | 14% |
| Gd–O | 2.171 | 1 | 0.0024 | 0.0025 | 0.0028 | 0.0033 | 0.0042 | 0.0053 | 63% |
| Gd–O | 2.328 | 1 | 0.0037 | 0.0041 | 0.0053 | 0.0070 | 0.0098 | 0.0127 | 54% |
| Gd–O | 2.516 | 2 | 0.0038 | 0.0050 | 0.0075 | 0.0103 | 0.0148 | 0.0194 | 10% |
| Gd–O | 2.705 | 2 | 0.0044 | 0.0058 | 0.0087 | 0.0121 | 0.0174 | 0.0229 | −2% |
| Gd–O | 2.745 | 2 | 0.0045 | 0.0062 | 0.0097 | 0.0135 | 0.0196 | 0.0257 | −6% |

Where a shell is narrow, a measurement sees its thermal σ² and the static variance of its lengths added together. By kind, and split at any gap of over 0.2 Å, these are:

| Pair | Contacts in the primitive cell | Mean length (Å) | Static variance (Å²) | Thermal σ² at 20 K (Å²) | At 300 K | Range of lengths (Å) | Range of σ² at 300 K |
| --- | --- | --- | --- | --- | --- | --- | --- |
| Al–O | 44 | 1.879 | 0.0046 | 0.0030 | 0.0038 | 1.762 to 1.994 | 0.0025 to 0.0051 |
| K–O from 2.50 Å | 1 | 2.497 | 0.0000 | 0.0040 | 0.0060 | 2.497 to 2.497 | 0.0060 to 0.0060 |
| K–O from 2.72 Å | 10 | 2.756 | 0.0008 | 0.0048 | 0.0089 | 2.717 to 2.804 | 0.0084 to 0.0097 |
| Gd–O | 8 | 2.554 | 0.0399 | 0.0039 | 0.0103 | 2.171 to 2.745 | 0.0033 to 0.0135 |

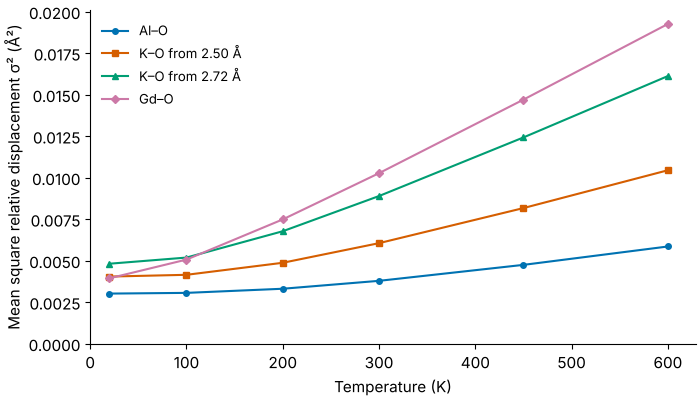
The mean σ² of each kind of near contact in S16. A stiff bond has a small value that rises slowly.

#### Pair distribution

Every pair within 13.5 Å adds a Gaussian of variance σ² at its distance. With ρᵢⱼ(r) the pairs of two elements per Å and per atom, each counted from both of its atoms, ρ the atoms per Å³ and w an element's weight, G(r) = Σ wᵢ·wⱼ·ρᵢⱼ(r)/(⟨w⟩²·r) − 4πr·ρ. Here ρ = 1/9.609. For X-rays w is taken as the atomic number, and for neutrons it is the natural element's scattering length in pymatgen's table. At 300 K, in 1/Å²:

| r (Å) | X-rays | neutrons |
| --- | --- | --- |
| 1.20 | −1.57 | −1.57 |
| 1.30 | −1.70 | −1.70 |
| 1.40 | −1.83 | −1.83 |
| 1.50 | −1.96 | −1.96 |
| 1.60 | −2.08 | −2.08 |
| 1.70 | −1.28 | −1.07 |
| 1.80 | 1.94 | 2.87 |
| 1.90 | 2.76 | 3.89 |
| 2.00 | −0.27 | 0.22 |
| 2.10 | −2.03 | −2.21 |
| 2.20 | −1.91 | −2.42 |
| 2.30 | −2.30 | −2.67 |
| 2.40 | −2.16 | −2.58 |
| 2.50 | −1.38 | −0.76 |
| 2.60 | 0.49 | 4.25 |
| 2.70 | 2.56 | 7.48 |
| 2.80 | 2.91 | 6.12 |
| 2.90 | 0.29 | 1.36 |
| 3.00 | 0.71 | −1.34 |
| 3.10 | 2.07 | −1.49 |
| 3.20 | 3.03 | 0.02 |
| 3.30 | 2.57 | −0.24 |
| 3.40 | 1.82 | −0.82 |
| 3.50 | −0.44 | −1.74 |
| 3.60 | −3.01 | −3.18 |
| 3.70 | −3.23 | −2.46 |
| 3.80 | −2.69 | −1.18 |
| 3.90 | −3.22 | −1.98 |
| 4.00 | −2.80 | −2.13 |
| 4.10 | −1.15 | −1.42 |
| 4.20 | 1.85 | 0.62 |
| 4.30 | 4.13 | 2.52 |
| 4.40 | 2.91 | 1.60 |
| 4.50 | 1.01 | 0.50 |
| 4.60 | 0.21 | 2.15 |
| 4.70 | 0.32 | 5.88 |
| 4.80 | 0.08 | 5.39 |
| 4.90 | −0.95 | 0.98 |
| 5.00 | −1.31 | −1.61 |
| 5.10 | −3.47 | −3.94 |
| 5.20 | −4.58 | −4.95 |
| 5.30 | −3.82 | −4.40 |
| 5.40 | −0.81 | −0.99 |
| 5.50 | 0.88 | 0.33 |
| 5.60 | 1.31 | −0.84 |
| 5.70 | 2.57 | 0.76 |
| 5.80 | 3.06 | 1.57 |
| 5.90 | 2.87 | 0.81 |
| 6.00 | 4.59 | 2.31 |
| 6.10 | 5.98 | 4.10 |
| 6.20 | 2.93 | 1.86 |
| 6.30 | −0.68 | −0.77 |
| 6.40 | −0.44 | −0.73 |
| 6.50 | −1.99 | −2.27 |
| 6.60 | −4.28 | −4.13 |
| 6.70 | −4.57 | −4.35 |
| 6.80 | −2.87 | −3.01 |
| 6.90 | 0.23 | −0.44 |
| 7.00 | 1.49 | 1.71 |
| 7.10 | 1.88 | 5.33 |
| 7.20 | 2.16 | 8.01 |
| 7.30 | 1.32 | 6.18 |
| 7.40 | −1.20 | 0.85 |
| 7.50 | −4.41 | −4.36 |
| 7.60 | −5.54 | −6.43 |
| 7.70 | −4.09 | −5.22 |
| 7.80 | −2.25 | −3.52 |
| 7.90 | 0.32 | −1.20 |
| 8.00 | 2.42 | 1.27 |

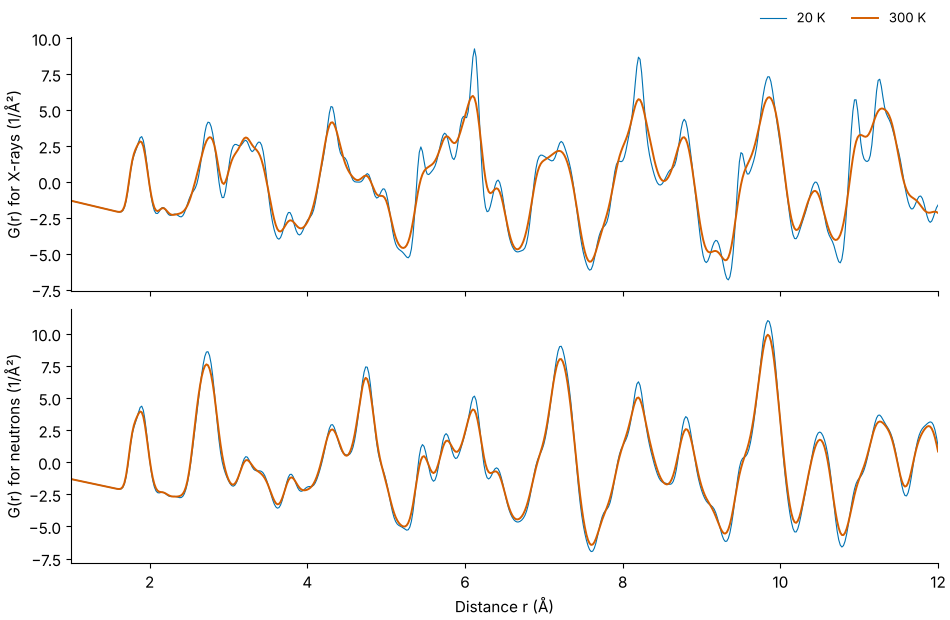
The reduced pair distribution function of S16 at 20 and 300 K, weighted for X-rays and for neutrons. The peaks' widths come from harmonic vibration alone, with no instrument's blur.

#### Kinetic energies and isotopes

An atom's kinetic energy K is half of its share of every mode's energy, and its mean force constant is its mass times its mean square angular frequency. K exceeds the classical 3kT/2 by an amount that, when hot, goes as the force constant over the mass, so among one element's sites the stiffest draws the heavy isotopes most. Modes too soft to count elsewhere are given their classical energy here. For a nominal isotope one unit heavier than the element's mean mass m, whether or not it has one, ln β = (K/kT − 3/2)/(m + 1), to first order in the mass. For the first site below at 300 K that is (61.065/25.852 − 1.5)/(16.00 + 1) = 50.72×10⁻³. Between two phases at equilibrium the difference of their 1000 ln β is the vibrational part of the fractionation, per thousand. In the heaviest elements the nucleus's size matters more.

| Element | Atoms | Nearest neighbour (Å) | K at 20 K (meV) | K at 300 K | K at 600 K | Force constant (N/m) | 1000 ln β at 300 K | At 600 K |
| --- | --- | --- | --- | --- | --- | --- | --- | --- |
| O | 2 | 1.797 | 52.400 | 61.065 | 89.912 | 326 | 50.72 | 14.06 |
| O | 2 | 1.792 | 51.153 | 60.258 | 89.455 | 314 | 48.88 | 13.54 |
| O | 2 | 1.861 | 45.868 | 56.730 | 87.381 | 258 | 40.85 | 11.18 |
| O | 2 | 1.857 | 46.520 | 57.031 | 87.539 | 262 | 41.54 | 11.36 |
| O | 2 | 1.762 | 46.238 | 57.167 | 87.709 | 268 | 41.84 | 11.55 |
| O | 2 | 1.763 | 46.771 | 57.640 | 87.994 | 276 | 42.92 | 11.88 |
| O | 1 | 1.797 | 49.069 | 59.381 | 89.083 | 306 | 46.88 | 13.11 |
| O | 1 | 1.786 | 46.742 | 58.166 | 88.468 | 291 | 44.12 | 12.41 |
| Al | 2 | 1.762 | 44.314 | 56.182 | 87.189 | 429 | 24.06 | 6.66 |
| Al | 2 | 1.857 | 43.127 | 54.927 | 86.344 | 388 | 22.32 | 6.07 |
| Al | 2 | 1.797 | 39.301 | 52.344 | 84.857 | 321 | 18.75 | 5.05 |
| Al | 2 | 1.786 | 40.725 | 53.272 | 85.392 | 345 | 20.04 | 5.42 |
| K | 1 | 2.497 | 19.540 | 42.252 | 79.329 | 111 | 3.35 | 0.86 |
| Gd | 1 | 2.171 | 10.527 | 40.279 | 78.340 | 199 | 0.37 | 0.10 |

### Limits

The motion is harmonic, so the peaks are symmetric. These values have no error bar of their own. The potential has no spins, so magnetic order, its heat capacity and its coupling to the lattice are left out. No separate long-range electric term is added to the phonons, so the splitting of longitudinal from transverse optical modes is missing at Γ and rough near it. Neutrons are strongly absorbed by natural Gd, and that absorption is left out.

## Optical properties of KGdAl8O14 in polymorph S16

It is one ordered structure, in space group Cm.

#### Set-up

The cell has 24 atoms, and these vectors in Å, which fix the axes x, y and z and all fractional coordinates: a₁ = (5.4361, 0.0000, -0.0016); a₂ = (-2.6712, 0.0000, 5.4872); a₃ = (2.7180, -7.7633, -0.0008). The ground state is that of r²SCAN+rVV10 in VASP, at 600 eV on a 5×4×3 mesh, with 135 valence electrons. A Hubbard U − J of 4.4 eV on the f shell of Gd is added, as calculated in VASP for this composition, from linear response, and the structure is kept as it was relaxed, without a U and with the relaxation's own spins. The spins are parallel, as in the relaxation, which need not be the lowest order.

(This output is printed above, under “Charges and bonding of KGdAl8O14 in polymorph S16”.)

Its density was then held while many empty bands were found on other meshes. ε₂ is the sum of the squared dipoles of all the vertical transitions at each energy, integrated by tetrahedra, and ε₁ follows from it by the Kramers–Kronig relation. This treats electrons and holes as independent, so it has no excitons, no local fields and no transitions that need a phonon. These are the optical run's main settings.

```
ENCUT = 600
NBANDS = 151
ISMEAR = -5
SIGMA = 0.03
ISPIN = 2
LDAU = True
LDAUL = -1 -1 -1 3
LDAUU = 0.0 0.0 0.0 4.4
METAGGA = R2SCAN
LUSE_VDW = True
BPARAM = 11.95
CPARAM = 0.0093
ICHARG = 11
LOPTICS = True
OMEGAMAX = 120
NEDOS = 12001
CSHIFT = 1e-06
```

#### Convergence

On the 4×4×2 mesh VASP's real part begins with the static tensor:

```
  frequency dependent      REAL DIELECTRIC FUNCTION (independent particle, no local field effects) density-density
     E(ev)        X           Y           Z          XY          YZ          ZX
    0.000000    3.149386    3.108569    3.177585   -0.000000    0.000000   -0.016966
```

On the 6×5×3 mesh VASP's real part begins with the static tensor:

```
  frequency dependent      REAL DIELECTRIC FUNCTION (independent particle, no local field effects) density-density
     E(ev)        X           Y           Z          XY          YZ          ZX
    0.000000    3.167945    3.125466    3.193765   -0.000000    0.000000   -0.016731
```

| Mesh | Distinct points | Bands | Complete to (eV) | Least direct gap (eV) | ε₁(0) along x | Along y | Along z | Mean |
| --- | --- | --- | --- | --- | --- | --- | --- | --- |
| 4×4×2 | 17 | 152 | 24.2 | 5.321 | 3.149 | 3.109 | 3.178 | 3.145 |
| 6×5×3 | 39 | 160 | 26.27 | 5.364 | 3.168 | 3.126 | 3.194 | 3.162 |

A run is complete up to its top band's lowest level, measured from the valence top. VASP rounds the number of bands up to suit its processors, so two meshes can have unlike numbers. The finer mesh is the one used from here on. As a check, the static limit was also summed directly from the dipoles at the mesh's points, as ε = 1 + (8π e²/V) Σ w r²/ΔE, where r² is the squared dipole as a mean over x, y and z, with e² = 14.400 eV Å, V = 231.54 Å³ and w each point's weight with its spins. That gives 3.164, against 3.162 from VASP. Up to 22 eV, where both runs are complete, this sum is 2.973 on the coarser mesh and 2.972 on the finer. The table shows how this sum and the oscillator strengths build up with the transitions' energy.

| Up to (eV) | ε₁(0) so far | Electrons' worth of strength |
| --- | --- | --- |
| 6 | 1.006 | 0.03 |
| 7 | 1.092 | 0.66 |
| 8 | 1.265 | 2.32 |
| 9 | 1.450 | 4.56 |
| 10 | 1.611 | 6.98 |
| 11 | 1.769 | 9.91 |
| 12 | 1.932 | 13.54 |
| 13 | 2.080 | 17.41 |
| 14 | 2.212 | 21.46 |
| 16 | 2.485 | 31.77 |
| 18 | 2.710 | 42.67 |
| 20 | 2.875 | 52.60 |
| 22 | 2.972 | 59.74 |
| 24 | 3.043 | 65.97 |
| 26 | 3.087 | 70.57 |
| 28 | 3.123 | 74.99 |
| 30 | 3.147 | 78.30 |
| all | 3.164 | 81.65 |

A complete set of bands would give about the cell's 135 electrons, so 53 are missing, all in transitions above 26.27 eV. One electron's strength at the energy ΔE adds (4π e² ħ²/mV)/ΔE² = 5.96 eV²/ΔE² to the static permittivity. So the permittivity here is too low, by at most 53 × 5.96/26.27² = 0.46, and by less as far as those transitions lie higher.

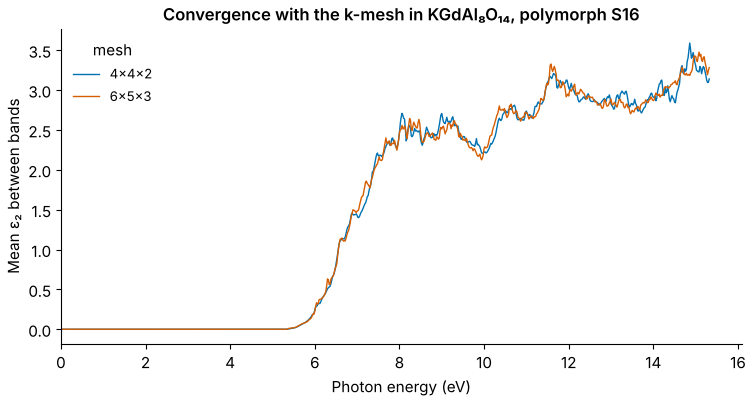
The mean ε₂ of transitions between bands on each k-mesh, as calculated, with no shift and no further smoothing.

#### The gap

The band edges were sought on the finer mesh and in a further run at the held density, at Γ and at the points where the band edges lay without a U. These are VASP's levels in eV round the gap, where the edges and the least direct gap lie.

```
 spin component 1
 k-point     2 :       0.0000    0.5000    0.0000
  band No.  band energies     occupation
     70       6.4566      1.00000
     71       6.6079      1.00000
     72      11.9477      0.00000
     73      12.2767      0.00000
 spin component 1
 k-point     1 :       0.0000    0.4000    0.3333
  band No.  band energies     occupation
     70       6.4597      1.00000
     71       6.5379      1.00000
     72      11.9018      0.00000
     73      12.2037      0.00000
```

So r²SCAN+rVV10+U has the valence top at (0, 0.5, 0), spin 1 and the conduction bottom at (0, 0.4, 0.333), spin 1, and its gap is 11.9018 − 6.6079 = 5.294 eV. The least direct gap is 5.340 eV, at (0, 0.5, 0), spin 1.

A semilocal functional tends to make gaps too narrow, so the levels were calculated again in the hybrid HSE06, with no U. A gap needs fewer k-points than a spectrum does. It was run at 500 eV on a 3×3×2 mesh, with the points where the band edges lay without a U added at no weight where the mesh lacks them. r²SCAN+U was run first with the same settings and no rVV10, to give the starting orbitals and a gap to compare with.

```
 spin component 1
 k-point     1 :       0.0000    0.0000    0.0000
  band No.  band energies     occupation
     70       6.2372      1.00000
     71       6.3949      1.00000
     72      11.9934      0.00000
     73      12.1687      0.00000
 k-point     2 :       0.3333    0.0000    0.0000
  band No.  band energies     occupation
     70       5.8323      1.00000
     71       6.0455      1.00000
     72      12.3390      0.00000
     73      12.6827      0.00000
 k-point     3 :       0.0000    0.3333    0.0000
  band No.  band energies     occupation
     70       6.4004      1.00000
     71       6.5557      1.00000
     72      11.9980      0.00000
     73      12.3342      0.00000
 k-point     4 :       0.3333    0.3333    0.0000
  band No.  band energies     occupation
     70       6.0702      1.00000
     71       6.1626      1.00000
     72      12.2660      0.00000
     73      12.6954      0.00000
 k-point     5 :      -0.3333    0.3333    0.0000
  band No.  band energies     occupation
     70       5.8165      1.00000
     71       6.0304      1.00000
     72      12.3679      0.00000
     73      12.6836      0.00000
 k-point     6 :       0.0000    0.0000    0.5000
  band No.  band energies     occupation
     70       6.2784      1.00000
     71       6.3247      1.00000
     72      12.0450      0.00000
     73      12.3763      0.00000
 k-point     7 :       0.3333    0.0000    0.5000
  band No.  band energies     occupation
     70       5.8929      1.00000
     71       6.0575      1.00000
     72      12.3519      0.00000
     73      12.6377      0.00000
 k-point     8 :       0.0000    0.3333    0.5000
  band No.  band energies     occupation
     70       6.4483      1.00000
     71       6.4875      1.00000
     72      11.9527      0.00000
     73      12.2642      0.00000
 k-point     9 :       0.3333    0.3333    0.5000
  band No.  band energies     occupation
     70       6.0389      1.00000
     71       6.2059      1.00000
     72      12.2521      0.00000
     73      12.7110      0.00000
 k-point    10 :      -0.3333    0.3333    0.5000
  band No.  band energies     occupation
     70       5.8234      1.00000
     71       6.0759      1.00000
     72      12.3571      0.00000
     73      12.6972      0.00000
 k-point    11 :       0.0000    0.5000    0.0000
  band No.  band energies     occupation
     70       6.4723      1.00000
     71       6.6225      1.00000
     72      11.9830      0.00000
     73      12.3106      0.00000
 k-point    12 :      -0.5000    0.5000   -0.5000
  band No.  band energies     occupation
     70       5.7358      1.00000
     71       6.0556      1.00000
     72      12.4273      0.00000
     73      12.7839      0.00000
 spin component 2
 k-point     1 :       0.0000    0.0000    0.0000
  band No.  band energies     occupation
     63       6.2260      1.00000
     64       6.3857      1.00000
     65      11.9494      0.00000
     66      12.0519      0.00000
 k-point     2 :       0.3333    0.0000    0.0000
  band No.  band energies     occupation
     63       5.8158      1.00000
     64       6.0249      1.00000
     65      11.9819      0.00000
     66      12.0692      0.00000
 k-point     3 :       0.0000    0.3333    0.0000
  band No.  band energies     occupation
     63       6.3873      1.00000
     64       6.5400      1.00000
     65      11.9830      0.00000
     66      12.0627      0.00000
 k-point     4 :       0.3333    0.3333    0.0000
  band No.  band energies     occupation
     63       6.0587      1.00000
     64       6.1477      1.00000
     65      11.9945      0.00000
     66      12.0601      0.00000
 k-point     5 :      -0.3333    0.3333    0.0000
  band No.  band energies     occupation
     63       5.8072      1.00000
     64       6.0173      1.00000
     65      11.9823      0.00000
     66      12.0497      0.00000
 k-point     6 :       0.0000    0.0000    0.5000
  band No.  band energies     occupation
     63       6.2713      1.00000
     64       6.3136      1.00000
     65      11.9605      0.00000
     66      12.0663      0.00000
 k-point     7 :       0.3333    0.0000    0.5000
  band No.  band energies     occupation
     63       5.8742      1.00000
     64       6.0336      1.00000
     65      11.9828      0.00000
     66      12.0701      0.00000
 k-point     8 :       0.0000    0.3333    0.5000
  band No.  band energies     occupation
     63       6.4365      1.00000
     64       6.4733      1.00000
     65      11.9770      0.00000
     66      12.0656      0.00000
 k-point     9 :       0.3333    0.3333    0.5000
  band No.  band energies     occupation
     63       6.0290      1.00000
     64       6.1889      1.00000
     65      11.9928      0.00000
     66      12.0592      0.00000
 k-point    10 :      -0.3333    0.3333    0.5000
  band No.  band energies     occupation
     63       5.8141      1.00000
     64       6.0627      1.00000
     65      11.9831      0.00000
     66      12.0482      0.00000
 k-point    11 :       0.0000    0.5000    0.0000
  band No.  band energies     occupation
     63       6.4584      1.00000
     64       6.6052      1.00000
     65      11.9927      0.00000
     66      12.0637      0.00000
 k-point    12 :      -0.5000    0.5000   -0.5000
  band No.  band energies     occupation
     63       5.7225      1.00000
     64       6.0420      1.00000
     65      11.9896      0.00000
     66      12.0467      0.00000
```

Its gap is 11.9494 − 6.6225 = 5.327 eV, and its least direct gap among these few points 5.361 eV. The hybrid then took these settings and cycles.

```
ENCUT = 500
NBANDS = 84
ISPIN = 2
GGA = PE
LHFCALC = True
HFSCREEN = 0.20787
PRECFOCK = Fast
```

```
       N       E                     dE             d eps       ncg     rms          rms(c)
DAV:   1    -0.232405690138E+03   -0.23241E+03   -0.31285E+00  5568   0.106E+01    0.431E+01
DAV:   2    -0.232432006416E+03   -0.26316E-01   -0.32098E-01  7364   0.359E+00    0.376E+01
DAV:   3    -0.232424316931E+03    0.76895E-02   -0.42187E-02  6756   0.133E+00    0.262E+01
DAV:   4    -0.232422652711E+03    0.16642E-02   -0.10744E-02  6420   0.577E-01    0.192E+01
DAV:   5    -0.232421804227E+03    0.84848E-03   -0.13000E-03  3744   0.233E-01    0.143E+01
DAV:   6    -0.232421276694E+03    0.52753E-03   -0.59334E-04  3184   0.191E-01    0.107E+01
DAV:   7    -0.232421011387E+03    0.26531E-03   -0.37514E-04  2856   0.168E-01    0.798E+00
DAV:   8    -0.232420886339E+03    0.12505E-03   -0.31794E-04  2484   0.155E-01
   1 F= -.23242089E+03 E0= -.23242089E+03  d E =-.130815E-37  mag=     7.0000
```

These are its levels at every point that was run.

```
 spin component 1
 k-point     1 :       0.0000    0.0000    0.0000
  band No.  band energies     occupation
     70       5.3426      1.00000
     71       5.5211      1.00000
     72      12.2787      0.00000
     73      12.3459      0.00000
 k-point     2 :       0.3333    0.0000    0.0000
  band No.  band energies     occupation
     70       4.9428      1.00000
     71       5.1412      1.00000
     72      12.7255      0.00000
     73      13.0317      0.00000
 k-point     3 :       0.0000    0.3333    0.0000
  band No.  band energies     occupation
     70       5.5105      1.00000
     71       5.6851      1.00000
     72      12.3474      0.00000
     73      12.6702      0.00000
 k-point     4 :       0.3333    0.3333    0.0000
  band No.  band energies     occupation
     70       5.1670      1.00000
     71       5.2821      1.00000
     72      12.6427      0.00000
     73      13.0502      0.00000
 k-point     5 :      -0.3333    0.3333    0.0000
  band No.  band energies     occupation
     70       4.9188      1.00000
     71       5.1274      1.00000
     72      12.7554      0.00000
     73      13.0350      0.00000
 k-point     6 :       0.0000    0.0000    0.5000
  band No.  band energies     occupation
     70       5.3983      1.00000
     71       5.4319      1.00000
     72      12.4017      0.00000
     73      12.6493      0.00000
 k-point     7 :       0.3333    0.0000    0.5000
  band No.  band energies     occupation
     70       5.0021      1.00000
     71       5.1630      1.00000
     72      12.7408      0.00000
     73      12.9781      0.00000
 k-point     8 :       0.0000    0.3333    0.5000
  band No.  band energies     occupation
     70       5.5680      1.00000
     71       5.6017      1.00000
     72      12.2942      0.00000
     73      12.5876      0.00000
 k-point     9 :       0.3333    0.3333    0.5000
  band No.  band energies     occupation
     70       5.1360      1.00000
     71       5.3309      1.00000
     72      12.6240      0.00000
     73      13.0704      0.00000
 k-point    10 :      -0.3333    0.3333    0.5000
  band No.  band energies     occupation
     70       4.9241      1.00000
     71       5.1826      1.00000
     72      12.7445      0.00000
     73      13.0457      0.00000
 k-point    11 :       0.0000    0.5000    0.0000
  band No.  band energies     occupation
     70       5.5870      1.00000
     71       5.7545      1.00000
     72      12.3345      0.00000
     73      12.6498      0.00000
 k-point    12 :      -0.5000    0.5000   -0.5000
  band No.  band energies     occupation
     70       4.8472      1.00000
     71       5.1534      1.00000
     72      12.8214      0.00000
     73      13.1550      0.00000
 spin component 2
 k-point     1 :       0.0000    0.0000    0.0000
  band No.  band energies     occupation
     63       5.3288      1.00000
     64       5.5095      1.00000
     65      12.1821      0.00000
     66      12.2625      0.00000
 k-point     2 :       0.3333    0.0000    0.0000
  band No.  band energies     occupation
     63       4.9189      1.00000
     64       5.1197      1.00000
     65      12.2173      0.00000
     66      12.2894      0.00000
 k-point     3 :       0.0000    0.3333    0.0000
  band No.  band energies     occupation
     63       5.4947      1.00000
     64       5.6663      1.00000
     65      12.2166      0.00000
     66      12.2881      0.00000
 k-point     4 :       0.3333    0.3333    0.0000
  band No.  band energies     occupation
     63       5.1533      1.00000
     64       5.2627      1.00000
     65      12.2304      0.00000
     66      12.2816      0.00000
 k-point     5 :      -0.3333    0.3333    0.0000
  band No.  band energies     occupation
     63       4.9042      1.00000
     64       5.1148      1.00000
     65      12.2199      0.00000
     66      12.2703      0.00000
 k-point     6 :       0.0000    0.0000    0.5000
  band No.  band energies     occupation
     63       5.3897      1.00000
     64       5.4175      1.00000
     65      12.1949      0.00000
     66      12.2873      0.00000
 k-point     7 :       0.3333    0.0000    0.5000
  band No.  band energies     occupation
     63       4.9787      1.00000
     64       5.1347      1.00000
     65      12.2181      0.00000
     66      12.2890      0.00000
 k-point     8 :       0.0000    0.3333    0.5000
  band No.  band energies     occupation
     63       5.5539      1.00000
     64       5.5846      1.00000
     65      12.2082      0.00000
     66      12.2821      0.00000
 k-point     9 :       0.3333    0.3333    0.5000
  band No.  band energies     occupation
     63       5.1249      1.00000
     64       5.3087      1.00000
     65      12.2282      0.00000
     66      12.2807      0.00000
 k-point    10 :      -0.3333    0.3333    0.5000
  band No.  band energies     occupation
     63       4.9098      1.00000
     64       5.1684      1.00000
     65      12.2206      0.00000
     66      12.2688      0.00000
 k-point    11 :       0.0000    0.5000    0.0000
  band No.  band energies     occupation
     63       5.5704      1.00000
     64       5.7342      1.00000
     65      12.2263      0.00000
     66      12.2894      0.00000
 k-point    12 :      -0.5000    0.5000   -0.5000
  band No.  band energies     occupation
     63       4.8230      1.00000
     64       5.1414      1.00000
     65      12.2282      0.00000
     66      12.2657      0.00000
```

The valence top lies at (0, 0.5, 0) in spin 1 and the conduction bottom at Γ in spin 2, so the gap is 12.1821 − 5.7545 = 6.428 eV. Among these points the least direct gap is 6.492 eV, at (0, 0.5, 0). At the same settings the hybrid thus changes the gap by +1.101 eV. Those settings, with no rVV10, a lower cutoff and fewer points, take the gap from r²SCAN+rVV10+U's 5.294 to 5.327 eV, which no error bar here covers. Against the gap of the spectrum's own bands, HSE06's lies 6.4276 − 5.2939 = 1.1337 eV higher. Moving all their empty levels up by that puts their least direct gap at 5.340 + 1.134 = 6.47 eV.

These are the gaps within each spin, from the levels of those two runs.

| Spin | r²SCAN+U (eV) | HSE06 (eV) | Change |
| --- | --- | --- | --- |
| 1 | 5.330 | 6.524 | +1.194 |
| 2 | 5.344 | 6.448 | +1.104 |

For an error bar both were run again on a 2×2×2 mesh. First r²SCAN+U, then HSE06:

```
 spin component 1
 k-point     3 :       0.0000    0.5000    0.0000
  band No.  band energies     occupation
     70       6.4759      1.00000
     71       6.6264      1.00000
     72      11.9816      0.00000
     73      12.3097      0.00000
 spin component 1
 k-point     6 :       0.0000    0.5000    0.5000
  band No.  band energies     occupation
     70       6.5320      1.00000
     71       6.5576      1.00000
     72      11.8953      0.00000
     73      12.1956      0.00000
```

```
 spin component 1
 k-point     3 :       0.0000    0.5000    0.0000
  band No.  band energies     occupation
     70       5.5861      1.00000
     71       5.7528      1.00000
     72      12.3375      0.00000
     73      12.6538      0.00000
 spin component 2
 k-point     1 :       0.0000    0.0000    0.0000
  band No.  band energies     occupation
     63       5.3273      1.00000
     64       5.5076      1.00000
     65      12.1800      0.00000
     66      12.2618      0.00000
```

Here the gaps are 11.8953 − 6.6264 = 5.269 eV and 12.1800 − 5.7528 = 6.427 eV, so the hybrid's change is +1.158 eV. HSE06's gaps on the two meshes differ by |6.4276 − 6.4272| = 0.0004 eV.

Heavy atoms' orbitals make up part of the band edges, but the run with spin–orbit coupling gave no result, because the electrons didn't settle.

#### Which transitions are allowed

A transition's oscillator strength along an axis is f = ΔE |r|² / (ħ²/2m), with r the dipole between its two states, read from VASP's file WAVEDER. It is added up over degenerate levels, for one spin. ħ²/2m is 3.810 eV Å². Here and below, physical constants are CODATA's. V1 is the highest filled band and C1 the lowest empty one. Here a transition counts as allowed if f reaches 0.05 along some axis, as forbidden if it stays under 0.001, and as weak in between. These are the lowest at the points of the further run, among those from at most the 11 highest filled bands to at most the 7 lowest empty ones, with r²SCAN+rVV10+U's own energies.

At (0, 0.4, 0.333):

| ΔE (eV) | Spin | From | To | r² along x, y, z (Å²) | f along x | f along y | f along z | Kind |
| --- | --- | --- | --- | --- | --- | --- | --- | --- |
| 5.364 | 1 | V1 (O p 99%) | C1 (Gd d 73% and O p 10%) | 0.0212, 0.0005, 0.0165 | 0.0298 | 0.0007 | 0.0233 | weak |
| 5.442 | 1 | V2 (O p 99%) | C1 (Gd d 73% and O p 10%) | 0.0027, 0.0003, 0.0004 | 0.0038 | 0.0004 | 0.0005 | weak |
| 5.454 | 2 | V1 (O p 99%) | C1 (Gd f 93%) | 0.0002, 0.0001, 0.0001 | 0.0002 | 0.0001 | 0.0002 | forbidden |
| 5.531 | 2 | V2 (O p 99%) | C1 (Gd f 93%) | 0.0003, 0.0005, 0.0000 | 0.0004 | 0.0006 | 0.0000 | forbidden |
| 5.537 | 2 | V1 (O p 99%) | C2 (Gd f 96%) | 0.0004, 0.0003, 0.0026 | 0.0006 | 0.0004 | 0.0037 | weak |
| 5.546 | 2 | V1 (O p 99%) | C3 (Gd f 98%) | 0.0005, 0.0001, 0.0000 | 0.0008 | 0.0002 | 0.0001 | forbidden |
| 5.579 | 2 | V1 (O p 99%) | C4 (Gd f 99%) | 0.0019, 0.0014, 0.0001 | 0.0028 | 0.0021 | 0.0001 | weak |
| 5.583 | 2 | V1 (O p 99%) | C5 (Gd f 94%) | 0.0008, 0.0001, 0.0006 | 0.0012 | 0.0001 | 0.0009 | weak |
| 5.614 | 2 | V1 (O p 99%) | C6 (Gd f 98%) | 0.0032, 0.0009, 0.0011 | 0.0048 | 0.0013 | 0.0016 | weak |
| 5.614 | 2 | V2 (O p 99%) | C2 (Gd f 96%) | 0.0001, 0.0016, 0.0000 | 0.0002 | 0.0023 | 0.0001 | weak |
| 5.617 | 2 | V1 (O p 99%) | C7 (Gd f 99%) | 0.0058, 0.0002, 0.0015 | 0.0086 | 0.0004 | 0.0022 | weak |
| 5.622 | 2 | V2 (O p 99%) | C3 (Gd f 98%) | 0.0022, 0.0000, 0.0023 | 0.0033 | 0.0001 | 0.0035 | weak |

At (0, 0.5, 0):

| ΔE (eV) | Spin | From | To | r² along x, y, z (Å²) | f along x | f along y | f along z | Kind |
| --- | --- | --- | --- | --- | --- | --- | --- | --- |
| 5.340 | 1 | V1 (O p 99%) | C1 (Gd d 76% and O p 11%) | 0.0277, 0.0000, 0.0320 | 0.0389 | 0.0000 | 0.0449 | weak |
| 5.397 | 2 | V1 (O p 99%) | C1 (Gd f 94%) | 0.0003, 0.0000, 0.0001 | 0.0005 | 0.0000 | 0.0001 | forbidden |
| 5.469 | 2 | V1 (O p 99%) | C2 (Gd f 95%) | 0.0009, 0.0000, 0.0036 | 0.0013 | 0.0000 | 0.0051 | weak |
| 5.482 | 2 | V1 (O p 99%) | C3 (Gd f 98%) | 0.0000, 0.0008, 0.0000 | 0.0000 | 0.0012 | 0.0000 | weak |
| 5.491 | 1 | V2 (O p 99%) | C1 (Gd d 76% and O p 11%) | 0.0000, 0.0001, 0.0000 | 0.0000 | 0.0001 | 0.0000 | forbidden |
| 5.513 | 2 | V1 (O p 99%) | C4 (Gd f 99%) | 0.0000, 0.0021, 0.0000 | 0.0000 | 0.0030 | 0.0000 | weak |
| 5.528 | 2 | V1 (O p 99%) | C5 (Gd f 95%) | 0.0018, 0.0000, 0.0005 | 0.0026 | 0.0000 | 0.0008 | weak |
| 5.545 | 2 | V1 (O p 99%) | C6+7 (Gd f 99%) | 0.0108, 0.0016, 0.0047 | 0.0157 | 0.0024 | 0.0068 | weak |
| 5.545 | 2 | V2 (O p 99%) | C1 (Gd f 94%) | 0.0000, 0.0005, 0.0000 | 0.0000 | 0.0008 | 0.0000 | forbidden |
| 5.617 | 2 | V2 (O p 99%) | C2 (Gd f 95%) | 0.0000, 0.0020, 0.0000 | 0.0000 | 0.0029 | 0.0000 | weak |
| 5.630 | 2 | V2 (O p 99%) | C3 (Gd f 98%) | 0.0034, 0.0000, 0.0035 | 0.0050 | 0.0000 | 0.0051 | weak |
| 5.661 | 2 | V2 (O p 99%) | C4 (Gd f 99%) | 0.0081, 0.0000, 0.0002 | 0.0120 | 0.0000 | 0.0003 | weak |

At (-0.5, 0.5, -0.5):

| ΔE (eV) | Spin | From | To | r² along x, y, z (Å²) | f along x | f along y | f along z | Kind |
| --- | --- | --- | --- | --- | --- | --- | --- | --- |
| 5.958 | 2 | V1 (O p 95%) | C1 (Gd f 93%) | 0.0004, 0.0002, 0.0100 | 0.0007 | 0.0004 | 0.0156 | weak |
| 6.018 | 2 | V1 (O p 95%) | C2 (Gd f 98%) | 0.0052, 0.0001, 0.0018 | 0.0083 | 0.0002 | 0.0028 | weak |
| 6.051 | 2 | V1 (O p 95%) | C3 (Gd f 99%) | 0.0002, 0.0048, 0.0000 | 0.0002 | 0.0076 | 0.0000 | weak |
| 6.058 | 2 | V1 (O p 95%) | C4 (Gd f 98%) | 0.0009, 0.0000, 0.0005 | 0.0014 | 0.0000 | 0.0008 | weak |
| 6.069 | 2 | V1 (O p 95%) | C5 (Gd f 99%) | 0.0000, 0.0024, 0.0000 | 0.0000 | 0.0038 | 0.0000 | weak |
| 6.103 | 2 | V1 (O p 95%) | C6 (Gd f 98%) | 0.0000, 0.0034, 0.0000 | 0.0001 | 0.0054 | 0.0001 | weak |
| 6.115 | 2 | V1 (O p 95%) | C7 (Gd f 99%) | 0.0112, 0.0000, 0.0008 | 0.0181 | 0.0000 | 0.0013 | weak |
| 6.278 | 2 | V2 (O p 97%) | C1 (Gd f 93%) | 0.0005, 0.0006, 0.0000 | 0.0009 | 0.0009 | 0.0000 | forbidden |
| 6.324 | 2 | V3 (O p 95%) | C1 (Gd f 93%) | 0.0005, 0.0000, 0.0002 | 0.0008 | 0.0001 | 0.0003 | forbidden |
| 6.337 | 2 | V2 (O p 97%) | C2 (Gd f 98%) | 0.0008, 0.0001, 0.0005 | 0.0013 | 0.0001 | 0.0008 | weak |
| 6.360 | 1 | V1 (O p 95%) | C1 (Gd d 71% and O p 16%) | 0.0279, 0.0000, 0.0001 | 0.0465 | 0.0000 | 0.0001 | weak |
| 6.370 | 2 | V2 (O p 97%) | C3 (Gd f 99%) | 0.0002, 0.0002, 0.0005 | 0.0004 | 0.0004 | 0.0008 | forbidden |

At Γ:

| ΔE (eV) | Spin | From | To | r² along x, y, z (Å²) | f along x | f along y | f along z | Kind |
| --- | --- | --- | --- | --- | --- | --- | --- | --- |
| 5.570 | 2 | V1 (O p 99%) | C1 (Gd f 89%) | 0.0081, 0.0000, 0.0002 | 0.0118 | 0.0000 | 0.0004 | weak |
| 5.578 | 1 | V1 (O p 99%) | C1 (Gd d 74% and O p 11%) | 0.0888, 0.0000, 0.0001 | 0.1300 | 0.0000 | 0.0001 | allowed |
| 5.676 | 2 | V1 (O p 99%) | C2 (Gd f 93%) | 0.0283, 0.0000, 0.0021 | 0.0421 | 0.0000 | 0.0032 | weak |
| 5.704 | 2 | V1 (O p 99%) | C3 (Gd f 99%) | 0.0000, 0.0000, 0.0000 | 0.0000 | 0.0000 | 0.0000 | forbidden |
| 5.731 | 1 | V1 (O p 99%) | C2 (O s 37%, Al s 22%, Gd d 15% and K s 12%) | 0.4124, 0.0000, 0.0043 | 0.6204 | 0.0000 | 0.0065 | allowed |
| 5.731 | 2 | V2 (O p 99%) | C1 (Gd f 89%) | 0.0000, 0.0000, 0.0000 | 0.0000 | 0.0000 | 0.0000 | forbidden |
| 5.733 | 2 | V1 (O p 99%) | C4 (Gd f 97%) | 0.0000, 0.0021, 0.0000 | 0.0000 | 0.0032 | 0.0000 | weak |
| 5.736 | 1 | V2 (O p 99%) | C1 (Gd d 74% and O p 11%) | 0.0000, 0.0012, 0.0000 | 0.0000 | 0.0018 | 0.0000 | weak |
| 5.739 | 2 | V1 (O p 99%) | C5 (Gd f 95%) | 0.0069, 0.0000, 0.0000 | 0.0104 | 0.0000 | 0.0000 | weak |
| 5.754 | 2 | V1 (O p 99%) | C6 (Gd f 99%) | 0.0000, 0.0005, 0.0000 | 0.0000 | 0.0007 | 0.0000 | forbidden |
| 5.768 | 2 | V1 (O p 99%) | C7 (Gd f 97%) | 0.0003, 0.0000, 0.0001 | 0.0004 | 0.0000 | 0.0001 | forbidden |
| 5.837 | 2 | V2 (O p 99%) | C2 (Gd f 93%) | 0.0000, 0.0055, 0.0000 | 0.0000 | 0.0084 | 0.0000 | weak |

The lowest transition, at (0, 0.5, 0), goes from O p 99% to Gd d 76% and O p 11%. It is weak, with f = 0.045 along z. The lowest allowed one at the points listed lies 0.238 eV higher, at Γ.

#### The spectrum

These are rows of VASP's imaginary part, every 0.1 eV and then every 0.5, on the 6×5×3 mesh, from just under the gap, before any shift.

```
  frequency dependent IMAGINARY DIELECTRIC FUNCTION (independent particle, no local field effects) density-density
     E(ev)      X         Y         Z        XY        YZ        ZX
    5.100000    0.000000    0.000000    0.000000    0.000000    0.000000    0.000000
    5.200000    0.000000    0.000000    0.000000    0.000000    0.000000    0.000000
    5.300000    0.000000    0.000000    0.000000    0.000000    0.000000    0.000000
    5.400000    0.018653    0.000238    0.016883   -0.000000    0.000000    0.016629
    5.500000    0.031760    0.001076    0.022599   -0.000000   -0.000000    0.021576
    5.600000    0.074413    0.008285    0.033589   -0.000000    0.000000    0.020319
    5.700000    0.134076    0.024464    0.048927   -0.000000    0.000000    0.018230
    5.800000    0.167785    0.043956    0.059276   -0.000000   -0.000000    0.017133
    5.900000    0.246519    0.060706    0.092123   -0.000000    0.000000    0.015857
    6.000000    0.359768    0.121525    0.197125   -0.000000    0.000000    0.018011
    6.100000    0.576358    0.216388    0.328308   -0.000000    0.000000    0.032882
    6.200000    0.622100    0.193370    0.419034   -0.000000    0.000000    0.091480
    6.300000    0.864193    0.247907    0.793536   -0.000000    0.000000    0.092556
    6.400000    0.814055    0.372111    0.745534   -0.000000    0.000000   -0.207469
    6.500000    1.042695    0.612021    0.698681   -0.000000    0.000000   -0.218076
    6.600000    1.674489    0.887203    0.846706   -0.000000    0.000000   -0.380115
    6.700000    1.469178    0.793133    1.062237   -0.000000    0.000000   -0.284580
    6.800000    1.413589    1.165176    1.118807   -0.000000    0.000000   -0.142415
    6.900000    1.779424    1.306736    1.433333   -0.000000    0.000000    0.073766
    7.000000    1.749114    1.318280    1.382779   -0.000000   -0.000000    0.138284
    7.100000    1.721435    1.486227    1.755645   -0.000000    0.000000    0.145964
    7.200000    1.835949    1.672748    2.053902   -0.000000    0.000000    0.087561
    7.300000    1.916746    1.562810    1.825175   -0.000000    0.000000    0.022993
    7.400000    2.114476    1.877611    2.016274   -0.000000    0.000000   -0.069271
    7.500000    1.928658    2.294547    2.165267    0.000000    0.000000   -0.184913
    7.600000    2.056172    2.158502    2.187251   -0.000000    0.000000   -0.216948
    7.700000    2.264050    2.351124    2.362618   -0.000000    0.000000   -0.121371
    7.800000    2.413952    2.332591    2.168484   -0.000000   -0.000000   -0.123507
    7.900000    2.496451    2.226141    2.243337   -0.000000    0.000000   -0.152314
    8.000000    2.518660    2.330594    2.553891   -0.000000    0.000000   -0.116163
    8.100000    2.483554    2.482104    2.590890   -0.000000    0.000000   -0.180014
    8.200000    2.533674    2.450283    2.497631   -0.000000    0.000000   -0.209335
    8.300000    2.410382    2.455966    2.606762   -0.000000    0.000000   -0.128357
    8.400000    2.394710    2.474297    2.663223   -0.000000    0.000000   -0.085776
    8.500000    2.248787    2.641737    2.482927    0.000000   -0.000000   -0.061755
    8.600000    2.080070    2.631682    2.411914    0.000000   -0.000000   -0.000556
    8.700000    2.231978    2.555103    2.460122    0.000000   -0.000000    0.007040
    8.800000    2.265602    2.621872    2.465501    0.000000   -0.000000   -0.023881
    8.900000    2.248738    2.488615    2.477514    0.000000    0.000000   -0.078988
    9.000000    2.352894    2.532105    2.626255    0.000000    0.000000   -0.065572
    9.100000    2.262812    2.611190    2.587796    0.000000    0.000000   -0.191074
    9.200000    2.287941    2.577794    2.825016    0.000000    0.000000   -0.151048
    9.300000    2.223062    2.625772    2.988708    0.000000    0.000000   -0.136115
    9.400000    2.064271    2.400953    2.763514    0.000000    0.000000   -0.056651
    9.500000    2.024972    2.348591    2.712779    0.000000    0.000000   -0.029791
    9.600000    2.121246    2.421979    2.509445    0.000000    0.000000    0.016892
    9.700000    2.185201    2.227908    2.407665    0.000000    0.000000    0.006908
    9.800000    2.107847    2.302600    2.272260    0.000000   -0.000000    0.043823
    9.900000    2.005391    2.401365    2.215284    0.000000   -0.000000    0.060087
   10.000000    2.101094    2.353987    2.371821    0.000000   -0.000000    0.034172
   10.100000    2.371704    2.121418    2.494416   -0.000000    0.000000    0.062937
   10.200000    2.679448    2.116544    2.698637   -0.000000    0.000000    0.037618
   10.300000    2.891261    2.304570    2.834463   -0.000000    0.000000    0.098376
   10.400000    2.865092    2.408571    2.969510   -0.000000    0.000000    0.080289
   10.500000    2.674932    2.469721    3.049907   -0.000000    0.000000    0.010400
   10.600000    2.572560    2.438269    3.515996   -0.000000    0.000000    0.004016
   10.700000    2.541294    2.457591    3.111550   -0.000000    0.000000    0.011103
   10.800000    2.495524    2.348787    3.098609   -0.000000    0.000000   -0.008978
   10.900000    2.607669    2.388738    2.914178   -0.000000    0.000000   -0.008527
   11.000000    2.744095    2.411404    2.984662   -0.000000    0.000000   -0.064513
   11.100000    2.668242    2.505546    2.860322   -0.000000    0.000000   -0.099313
   11.200000    2.477682    2.692545    2.817888    0.000000    0.000000   -0.081281
   11.300000    2.463766    2.771648    3.021132    0.000000    0.000000    0.007370
   11.400000    2.462313    2.918838    3.229164    0.000000    0.000000    0.004963
   11.500000    2.619557    3.257947    3.331534    0.000000    0.000000   -0.004366
   11.600000    2.936674    3.434410    3.424264    0.000000    0.000000   -0.028766
   11.700000    3.151501    3.368809    3.122491    0.000000   -0.000000   -0.024118
   11.800000    3.243685    3.065207    2.742312   -0.000000   -0.000000   -0.033486
   11.900000    3.357697    3.189532    2.618310   -0.000000   -0.000000    0.003257
   12.000000    3.125561    3.257527    2.402755    0.000000   -0.000000   -0.014571
   12.100000    3.463255    3.166890    2.398110   -0.000000   -0.000000   -0.039586
   12.200000    3.340441    3.121981    2.407582   -0.000000   -0.000000   -0.010431
   12.300000    3.405888    3.045617    2.510960   -0.000000   -0.000000   -0.024680
   12.400000    3.270212    2.855651    2.566492   -0.000000   -0.000000    0.084441
   12.500000    3.287647    2.831510    2.593115   -0.000000   -0.000000    0.062773
   12.600000    3.205558    2.741533    2.672634   -0.000000   -0.000000    0.005641
   12.700000    3.047454    2.659540    2.718020   -0.000000    0.000000    0.010668
   12.800000    2.919992    2.627145    2.767298   -0.000000    0.000000    0.012950
   12.900000    2.832588    2.719438    2.828514   -0.000000    0.000000    0.050396
   13.000000    2.619162    2.986125    3.121243    0.000000    0.000000    0.119432
   13.100000    2.444636    2.980830    3.101018    0.000000    0.000000    0.085867
   13.200000    2.534536    2.918439    3.198838    0.000000    0.000000    0.169446
   13.300000    2.367559    2.924026    3.079538    0.000000    0.000000    0.149639
   13.400000    2.315368    3.037468    2.979529    0.000000   -0.000000    0.063921
   13.500000    2.333505    2.986621    2.950766    0.000000   -0.000000    0.074328
   13.600000    2.448394    2.914382    2.909052    0.000000    0.000000   -0.006974
   13.700000    2.582740    2.895207    2.981791    0.000000    0.000000   -0.056474
   13.800000    2.691332    2.940385    2.909584    0.000000    0.000000   -0.044156
   13.900000    2.832720    2.923680    2.894542    0.000000   -0.000000   -0.019509
   14.000000    2.636294    2.918028    3.036611    0.000000    0.000000    0.012506
   14.100000    2.740357    2.927415    3.145679    0.000000    0.000000    0.025221
   14.200000    2.804119    2.762663    3.261786   -0.000000    0.000000    0.012717
   14.300000    2.779520    2.796139    3.511941    0.000000    0.000000    0.003812
   14.400000    2.713374    2.978596    3.428076    0.000000    0.000000   -0.033686
   14.500000    2.892978    3.011885    3.374606    0.000000    0.000000   -0.059505
   14.600000    3.089671    3.038350    3.310163   -0.000000    0.000000   -0.016768
   14.700000    3.371402    3.020730    3.410811   -0.000000    0.000000   -0.026214
   14.800000    3.199020    3.119177    3.192105   -0.000000    0.000000   -0.025864
   14.900000    3.262872    3.107194    3.353921   -0.000000    0.000000   -0.034833
   15.000000    3.779228    3.119735    3.390896   -0.000000    0.000000    0.004538
   15.100000    3.908040    3.108098    3.205664   -0.000000    0.000000   -0.004250
   15.200000    4.041241    3.118058    3.093878   -0.000000   -0.000000    0.022076
   15.300000    3.771412    2.989541    3.003812   -0.000000    0.000000   -0.011463
   15.500000    3.477114    3.007007    3.324968   -0.000000    0.000000   -0.013185
   16.000000    3.374314    3.245658    3.586661   -0.000000    0.000000    0.040081
   16.500000    3.140320    3.122809    2.727645   -0.000000   -0.000000    0.008893
   17.000000    2.902722    3.111576    2.934566    0.000000   -0.000000   -0.089117
   17.500000    2.796363    3.204491    2.832424    0.000000   -0.000000    0.002911
   18.000000    2.760138    2.673019    3.094631   -0.000000    0.000000   -0.107135
   18.500000    2.622235    2.624789    2.863184    0.000000    0.000000    0.036847
   19.000000    2.578225    2.374320    2.522389   -0.000000    0.000000    0.050829
   19.500000    2.210107    2.231753    2.130083   -0.000000   -0.000000   -0.035674
   20.000000    1.914844    2.362683    1.787735    0.000000   -0.000000    0.030166
   20.500000    1.726145    1.662480    1.639984   -0.000000   -0.000000    0.006260
   21.000000    1.526137    1.387713    1.579497   -0.000000    0.000000    0.051577
   21.500000    1.251068    1.404569    1.406309    0.000000   -0.000000    0.009555
   22.000000    1.739078    1.599321    1.461171   -0.000000   -0.000000   -0.027140
   22.500000    1.371530    1.428476    1.346067    0.000000   -0.000000   -0.032068
   23.000000    1.508496    1.153492    1.200929   -0.000000    0.000000    0.002653
   23.500000    1.065146    1.021338    0.942164    0.000000   -0.000000    0.047454
```

Every transition under 30 eV was moved up by the 1.134 eV that brings the gap to HSE06's, with its dipole kept, and ε₁ was found again. That takes the mean static permittivity from 3.16 to 2.98, with principal values from 2.95 to 3.01.

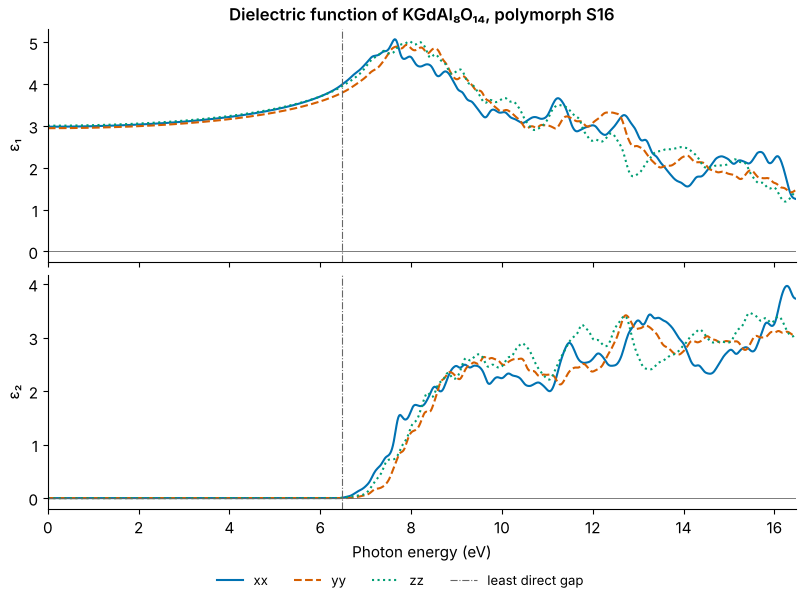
The real (top) and imaginary (bottom) diagonal parts of the dielectric tensor from independent transitions in r²SCAN+rVV10+U, moved up by 1.13 eV to HSE06's gap, smoothed by 0.05 eV.

The table gives the tensor that results, in the axes above, each value as a mean over 0.02 eV. The complex index is n + ik = √ε, the absorption coefficient is α = 4πk/λ, and the reflectance face on is |(√ε − 1)/(√ε + 1)|². In the table n, k and α are those of the mean of the tensor's diagonal, and R is the mean over its three principal polarisations.

| Energy (eV) | ε₁ xx | ε₁ yy | ε₁ zz | ε₁ xz | ε₂ xx | ε₂ yy | ε₂ zz | ε₂ xz | n | k | α (1/µm) | R (%) |
| --- | --- | --- | --- | --- | --- | --- | --- | --- | --- | --- | --- | --- |
| 0.0 | 2.98 | 2.95 | 3.01 | -0.01 | 0.00 | 0.00 | 0.00 | 0.00 | 1.726 | 0.000 | 0.00 | 7.1 |
| 0.5 | 2.99 | 2.95 | 3.01 | -0.01 | 0.00 | 0.00 | 0.00 | 0.00 | 1.727 | 0.000 | 0.00 | 7.1 |
| 1.0 | 3.00 | 2.96 | 3.02 | -0.01 | 0.00 | 0.00 | 0.00 | 0.00 | 1.730 | 0.000 | 0.00 | 7.1 |
| 1.5 | 3.01 | 2.97 | 3.04 | -0.01 | 0.00 | 0.00 | 0.00 | 0.00 | 1.734 | 0.000 | 0.00 | 7.2 |
| 2.0 | 3.03 | 3.00 | 3.06 | -0.02 | 0.00 | 0.00 | 0.00 | 0.00 | 1.741 | 0.000 | 0.00 | 7.3 |
| 2.5 | 3.07 | 3.02 | 3.09 | -0.02 | 0.00 | 0.00 | 0.00 | 0.00 | 1.749 | 0.000 | 0.00 | 7.4 |
| 3.0 | 3.10 | 3.06 | 3.13 | -0.02 | 0.00 | 0.00 | 0.00 | 0.00 | 1.760 | 0.000 | 0.00 | 7.6 |
| 3.5 | 3.15 | 3.11 | 3.18 | -0.02 | 0.00 | 0.00 | 0.00 | 0.00 | 1.774 | 0.000 | 0.00 | 7.8 |
| 4.0 | 3.22 | 3.16 | 3.24 | -0.02 | 0.00 | 0.00 | 0.00 | 0.00 | 1.791 | 0.000 | 0.00 | 8.0 |
| 4.5 | 3.29 | 3.23 | 3.32 | -0.02 | 0.00 | 0.00 | 0.00 | 0.00 | 1.812 | 0.000 | 0.00 | 8.3 |
| 5.0 | 3.39 | 3.32 | 3.41 | -0.02 | 0.00 | 0.00 | 0.00 | 0.00 | 1.838 | 0.000 | 0.00 | 8.7 |
| 5.5 | 3.52 | 3.44 | 3.54 | -0.02 | 0.00 | 0.00 | 0.00 | 0.00 | 1.871 | 0.000 | 0.00 | 9.2 |
| 5.6 | 3.56 | 3.46 | 3.57 | -0.03 | 0.00 | 0.00 | 0.00 | 0.00 | 1.879 | 0.000 | 0.00 | 9.3 |
| 5.7 | 3.59 | 3.49 | 3.60 | -0.03 | 0.00 | 0.00 | 0.00 | 0.00 | 1.887 | 0.000 | 0.00 | 9.4 |
| 5.8 | 3.63 | 3.52 | 3.63 | -0.03 | 0.00 | 0.00 | 0.00 | 0.00 | 1.895 | 0.000 | 0.00 | 9.6 |
| 5.9 | 3.66 | 3.55 | 3.67 | -0.03 | 0.00 | 0.00 | 0.00 | 0.00 | 1.905 | 0.000 | 0.00 | 9.7 |
| 6.0 | 3.71 | 3.59 | 3.71 | -0.03 | 0.00 | 0.00 | 0.00 | 0.00 | 1.915 | 0.000 | 0.00 | 9.8 |
| 6.1 | 3.75 | 3.62 | 3.75 | -0.03 | 0.00 | 0.00 | 0.00 | 0.00 | 1.926 | 0.000 | 0.00 | 10.0 |
| 6.2 | 3.80 | 3.66 | 3.79 | -0.03 | 0.00 | 0.00 | 0.00 | 0.00 | 1.937 | 0.000 | 0.00 | 10.2 |
| 6.3 | 3.86 | 3.71 | 3.84 | -0.03 | 0.00 | 0.00 | 0.00 | 0.00 | 1.950 | 0.000 | 0.00 | 10.4 |
| 6.4 | 3.93 | 3.75 | 3.90 | -0.03 | 0.00 | 0.00 | 0.00 | 0.00 | 1.964 | 0.000 | 0.00 | 10.6 |
| 6.5 | 4.01 | 3.80 | 3.97 | -0.02 | 0.01 | 0.00 | 0.01 | 0.01 | 1.982 | 0.001 | 0.08 | 10.8 |
| 6.6 | 4.09 | 3.86 | 4.03 | -0.03 | 0.03 | 0.00 | 0.02 | 0.02 | 1.998 | 0.004 | 0.27 | 11.1 |
| 6.7 | 4.19 | 3.93 | 4.10 | -0.04 | 0.05 | 0.00 | 0.03 | 0.02 | 2.019 | 0.007 | 0.48 | 11.4 |
| 6.8 | 4.29 | 4.01 | 4.18 | -0.05 | 0.11 | 0.02 | 0.04 | 0.02 | 2.039 | 0.015 | 1.00 | 11.7 |
| 6.9 | 4.37 | 4.08 | 4.27 | -0.06 | 0.16 | 0.04 | 0.06 | 0.02 | 2.059 | 0.020 | 1.40 | 12.0 |
| 7.0 | 4.49 | 4.16 | 4.41 | -0.06 | 0.23 | 0.06 | 0.08 | 0.02 | 2.087 | 0.029 | 2.04 | 12.4 |
| 7.1 | 4.62 | 4.28 | 4.53 | -0.07 | 0.30 | 0.09 | 0.18 | 0.02 | 2.116 | 0.046 | 3.28 | 12.8 |
| 7.2 | 4.67 | 4.34 | 4.62 | -0.07 | 0.48 | 0.17 | 0.30 | 0.04 | 2.133 | 0.075 | 5.44 | 13.1 |
| 7.3 | 4.70 | 4.43 | 4.69 | -0.11 | 0.57 | 0.18 | 0.41 | 0.10 | 2.148 | 0.090 | 6.67 | 13.4 |
| 7.4 | 4.83 | 4.57 | 4.88 | -0.21 | 0.69 | 0.22 | 0.57 | 0.06 | 2.184 | 0.113 | 8.48 | 13.9 |
| 7.5 | 4.82 | 4.73 | 4.75 | -0.33 | 0.75 | 0.31 | 0.69 | -0.16 | 2.188 | 0.133 | 10.13 | 14.0 |
| 7.6 | 5.04 | 4.90 | 4.72 | -0.19 | 0.92 | 0.55 | 0.72 | -0.20 | 2.217 | 0.165 | 12.70 | 14.5 |
| 7.7 | 5.05 | 4.94 | 4.90 | -0.13 | 1.59 | 0.73 | 0.78 | -0.37 | 2.240 | 0.231 | 18.03 | 15.2 |
| 7.8 | 4.57 | 4.77 | 4.98 | 0.11 | 1.50 | 0.85 | 0.99 | -0.33 | 2.199 | 0.253 | 20.01 | 14.7 |
| 7.9 | 4.63 | 4.99 | 4.96 | 0.21 | 1.49 | 1.06 | 1.05 | -0.19 | 2.222 | 0.269 | 21.58 | 15.0 |
| 8.0 | 4.71 | 4.86 | 5.02 | 0.26 | 1.66 | 1.25 | 1.37 | -0.01 | 2.228 | 0.320 | 25.93 | 15.3 |
| 8.1 | 4.46 | 4.80 | 4.89 | 0.13 | 1.75 | 1.26 | 1.41 | 0.11 | 2.198 | 0.335 | 27.47 | 15.0 |
| 8.2 | 4.42 | 4.91 | 5.05 | -0.02 | 1.72 | 1.38 | 1.63 | 0.18 | 2.218 | 0.355 | 29.53 | 15.4 |
| 8.3 | 4.48 | 4.84 | 4.95 | -0.12 | 1.72 | 1.68 | 1.85 | 0.09 | 2.217 | 0.395 | 33.25 | 15.6 |
| 8.4 | 4.47 | 4.73 | 4.55 | -0.16 | 1.90 | 1.55 | 1.97 | 0.07 | 2.181 | 0.415 | 35.34 | 15.3 |
| 8.5 | 4.31 | 4.88 | 4.76 | -0.23 | 2.13 | 1.77 | 1.86 | -0.02 | 2.200 | 0.437 | 37.61 | 15.7 |
| 8.6 | 4.13 | 4.87 | 4.65 | -0.20 | 2.00 | 2.01 | 2.18 | -0.15 | 2.185 | 0.473 | 41.20 | 15.7 |
| 8.7 | 4.28 | 4.53 | 4.51 | -0.09 | 1.98 | 2.20 | 2.18 | -0.24 | 2.164 | 0.490 | 43.17 | 15.5 |
| 8.8 | 4.29 | 4.47 | 4.43 | 0.02 | 2.26 | 2.38 | 2.43 | -0.21 | 2.167 | 0.544 | 48.50 | 16.1 |
| 8.9 | 4.11 | 4.21 | 4.20 | -0.02 | 2.45 | 2.37 | 2.22 | -0.09 | 2.116 | 0.554 | 50.01 | 15.5 |
| 9.0 | 3.95 | 4.11 | 4.30 | 0.00 | 2.54 | 2.27 | 2.22 | -0.14 | 2.105 | 0.557 | 50.77 | 15.4 |
| 9.1 | 3.89 | 4.24 | 4.41 | 0.00 | 2.39 | 2.20 | 2.39 | -0.08 | 2.116 | 0.549 | 50.66 | 15.5 |
| 9.2 | 3.67 | 4.16 | 4.12 | -0.06 | 2.53 | 2.42 | 2.69 | -0.12 | 2.087 | 0.610 | 56.86 | 15.7 |
| 9.3 | 3.59 | 3.97 | 3.94 | 0.03 | 2.35 | 2.43 | 2.51 | -0.20 | 2.046 | 0.594 | 55.97 | 15.0 |
| 9.4 | 3.45 | 3.78 | 3.89 | 0.13 | 2.48 | 2.59 | 2.69 | -0.17 | 2.029 | 0.638 | 60.78 | 15.3 |
| 9.5 | 3.33 | 3.82 | 3.74 | 0.12 | 2.48 | 2.48 | 2.73 | -0.08 | 2.010 | 0.637 | 61.36 | 15.1 |
| 9.6 | 3.20 | 3.73 | 3.53 | 0.11 | 2.41 | 2.76 | 2.68 | -0.06 | 1.981 | 0.660 | 64.26 | 15.0 |
| 9.7 | 3.27 | 3.65 | 3.63 | 0.12 | 2.08 | 2.56 | 2.41 | -0.03 | 1.968 | 0.597 | 58.67 | 14.1 |
| 9.8 | 3.42 | 3.47 | 3.58 | 0.03 | 2.21 | 2.64 | 2.53 | 0.02 | 1.970 | 0.625 | 62.06 | 14.5 |
| 9.9 | 3.34 | 3.45 | 3.56 | -0.01 | 2.29 | 2.63 | 2.44 | 0.00 | 1.960 | 0.626 | 62.78 | 14.3 |
| 10.0 | 3.33 | 3.37 | 3.66 | -0.01 | 2.21 | 2.47 | 2.47 | -0.08 | 1.955 | 0.610 | 61.79 | 14.1 |
| 10.1 | 3.35 | 3.43 | 3.71 | 0.02 | 2.33 | 2.52 | 2.66 | -0.08 | 1.974 | 0.634 | 64.91 | 14.6 |
| 10.2 | 3.16 | 3.31 | 3.51 | -0.07 | 2.30 | 2.56 | 2.59 | -0.11 | 1.934 | 0.642 | 66.40 | 14.2 |
| 10.3 | 3.15 | 3.20 | 3.57 | 0.09 | 2.29 | 2.61 | 2.85 | -0.21 | 1.938 | 0.667 | 69.63 | 14.6 |
| 10.4 | 3.10 | 3.16 | 3.46 | 0.14 | 2.26 | 2.60 | 2.85 | -0.16 | 1.920 | 0.669 | 70.51 | 14.4 |
| 10.5 | 3.06 | 2.91 | 3.13 | 0.17 | 2.11 | 2.61 | 2.88 | -0.06 | 1.869 | 0.677 | 72.09 | 14.0 |
| 10.6 | 3.14 | 2.99 | 2.99 | 0.16 | 2.09 | 2.38 | 2.80 | -0.04 | 1.861 | 0.652 | 70.01 | 13.6 |
| 10.7 | 3.21 | 3.04 | 2.90 | 0.14 | 2.13 | 2.40 | 2.59 | 0.04 | 1.859 | 0.638 | 69.22 | 13.4 |
| 10.8 | 3.21 | 2.96 | 2.95 | 0.12 | 2.18 | 2.24 | 2.41 | 0.01 | 1.849 | 0.616 | 67.42 | 13.0 |
| 10.9 | 3.18 | 3.03 | 3.02 | 0.13 | 2.11 | 2.38 | 2.30 | 0.01 | 1.857 | 0.609 | 67.31 | 13.0 |
| 11.0 | 3.23 | 3.05 | 3.14 | 0.10 | 2.01 | 2.29 | 2.21 | 0.06 | 1.865 | 0.582 | 64.92 | 12.7 |
| 11.1 | 3.49 | 3.01 | 3.41 | 0.06 | 1.99 | 2.29 | 2.20 | 0.06 | 1.904 | 0.567 | 63.77 | 13.1 |
| 11.2 | 3.70 | 2.88 | 3.47 | 0.07 | 2.25 | 2.19 | 2.40 | 0.06 | 1.924 | 0.593 | 67.31 | 13.6 |
| 11.3 | 3.62 | 3.09 | 3.48 | 0.05 | 2.58 | 2.09 | 2.63 | 0.07 | 1.946 | 0.625 | 71.58 | 14.1 |
| 11.4 | 3.46 | 3.25 | 3.47 | 0.04 | 2.81 | 2.25 | 2.78 | 0.10 | 1.959 | 0.667 | 77.12 | 14.8 |
| 11.5 | 3.10 | 3.20 | 3.37 | -0.03 | 2.97 | 2.41 | 2.97 | 0.10 | 1.934 | 0.720 | 83.96 | 15.2 |
| 11.6 | 2.87 | 3.16 | 3.25 | -0.06 | 2.75 | 2.46 | 3.04 | 0.04 | 1.902 | 0.723 | 85.00 | 15.0 |
| 11.7 | 2.90 | 3.13 | 3.27 | -0.03 | 2.53 | 2.44 | 3.07 | 0.02 | 1.897 | 0.707 | 83.83 | 14.7 |
| 11.8 | 2.95 | 3.02 | 2.78 | 0.00 | 2.49 | 2.60 | 3.17 | 0.00 | 1.862 | 0.740 | 88.46 | 14.8 |
| 11.9 | 2.97 | 2.96 | 2.75 | -0.02 | 2.54 | 2.46 | 3.21 | -0.01 | 1.854 | 0.738 | 89.03 | 14.7 |
| 12.0 | 3.02 | 3.09 | 2.64 | -0.04 | 2.59 | 2.33 | 2.92 | 0.03 | 1.848 | 0.707 | 85.99 | 14.2 |
| 12.1 | 2.97 | 3.16 | 2.70 | -0.07 | 2.74 | 2.41 | 2.99 | -0.03 | 1.864 | 0.728 | 89.28 | 14.7 |
| 12.2 | 2.83 | 3.25 | 2.61 | -0.01 | 2.64 | 2.43 | 2.86 | -0.11 | 1.846 | 0.716 | 88.49 | 14.4 |
| 12.3 | 2.76 | 3.34 | 2.71 | 0.06 | 2.51 | 2.62 | 2.81 | -0.10 | 1.857 | 0.713 | 88.93 | 14.4 |
| 12.4 | 2.91 | 3.29 | 2.86 | 0.10 | 2.47 | 2.75 | 2.95 | -0.02 | 1.883 | 0.723 | 90.85 | 14.8 |
| 12.5 | 3.00 | 3.26 | 2.70 | 0.04 | 2.47 | 2.97 | 3.22 | 0.01 | 1.889 | 0.764 | 96.75 | 15.4 |
| 12.6 | 3.17 | 3.29 | 2.56 | 0.03 | 2.58 | 3.25 | 3.31 | -0.03 | 1.910 | 0.798 | 101.97 | 16.2 |
| 12.7 | 3.29 | 3.03 | 2.31 | 0.05 | 2.89 | 3.55 | 3.50 | -0.08 | 1.906 | 0.869 | 111.88 | 17.3 |
| 12.8 | 3.13 | 2.68 | 1.85 | 0.03 | 3.15 | 3.41 | 3.29 | -0.01 | 1.832 | 0.896 | 116.27 | 17.2 |
| 12.9 | 3.00 | 2.47 | 1.78 | 0.04 | 3.21 | 3.19 | 2.92 | -0.03 | 1.782 | 0.872 | 114.07 | 16.3 |
| 13.0 | 2.77 | 2.53 | 1.88 | 0.07 | 3.39 | 3.23 | 2.67 | -0.01 | 1.776 | 0.872 | 114.85 | 16.1 |
| 13.1 | 2.61 | 2.53 | 1.98 | 0.03 | 3.19 | 3.20 | 2.43 | 0.01 | 1.754 | 0.838 | 111.24 | 15.3 |
| 13.2 | 2.68 | 2.29 | 2.15 | 0.05 | 3.36 | 3.23 | 2.40 | -0.04 | 1.760 | 0.850 | 113.76 | 15.5 |
| 13.3 | 2.30 | 2.14 | 2.25 | 0.08 | 3.40 | 3.14 | 2.36 | -0.03 | 1.724 | 0.861 | 116.07 | 15.5 |
| 13.4 | 2.32 | 2.10 | 2.39 | 0.09 | 3.36 | 3.10 | 2.51 | -0.01 | 1.735 | 0.861 | 116.93 | 15.6 |
| 13.5 | 2.09 | 1.99 | 2.40 | 0.11 | 3.38 | 2.91 | 2.56 | 0.06 | 1.705 | 0.865 | 118.39 | 15.5 |
| 13.6 | 2.00 | 2.07 | 2.46 | 0.04 | 3.33 | 2.82 | 2.62 | 0.06 | 1.706 | 0.858 | 118.21 | 15.4 |
| 13.7 | 1.86 | 2.03 | 2.44 | 0.01 | 3.24 | 2.80 | 2.67 | 0.02 | 1.688 | 0.860 | 119.41 | 15.3 |
| 13.8 | 1.71 | 2.09 | 2.46 | 0.06 | 3.14 | 2.69 | 2.68 | 0.00 | 1.674 | 0.847 | 118.48 | 15.0 |
| 13.9 | 1.64 | 2.16 | 2.48 | 0.06 | 2.97 | 2.69 | 2.73 | 0.02 | 1.671 | 0.837 | 117.96 | 14.9 |
| 14.0 | 1.59 | 2.24 | 2.46 | 0.08 | 2.92 | 2.78 | 2.90 | 0.06 | 1.680 | 0.853 | 121.02 | 15.2 |
| 14.1 | 1.53 | 2.34 | 2.52 | 0.07 | 2.70 | 2.88 | 2.96 | 0.08 | 1.686 | 0.845 | 120.70 | 15.1 |
| 14.2 | 1.67 | 2.18 | 2.39 | 0.05 | 2.50 | 2.96 | 3.04 | 0.05 | 1.673 | 0.848 | 121.99 | 14.9 |
| 14.3 | 1.84 | 2.14 | 2.32 | 0.06 | 2.51 | 2.88 | 3.12 | 0.13 | 1.678 | 0.845 | 122.46 | 14.9 |
| 14.4 | 1.78 | 2.13 | 2.08 | -0.03 | 2.44 | 2.96 | 3.14 | 0.16 | 1.654 | 0.860 | 125.53 | 15.0 |
| 14.5 | 1.92 | 2.09 | 2.00 | -0.09 | 2.34 | 3.10 | 3.04 | 0.08 | 1.653 | 0.854 | 125.53 | 14.8 |
| 14.6 | 2.05 | 1.94 | 2.02 | -0.07 | 2.30 | 2.95 | 2.88 | 0.07 | 1.639 | 0.826 | 122.25 | 14.3 |
| 14.7 | 2.23 | 1.92 | 2.07 | -0.10 | 2.38 | 2.99 | 2.91 | 0.02 | 1.661 | 0.831 | 123.75 | 14.5 |
| 14.8 | 2.26 | 1.87 | 2.05 | -0.08 | 2.52 | 2.87 | 2.90 | -0.04 | 1.660 | 0.833 | 124.96 | 14.6 |
| 14.9 | 2.25 | 1.91 | 2.05 | -0.01 | 2.68 | 2.94 | 2.91 | -0.05 | 1.671 | 0.850 | 128.41 | 15.0 |
| 15.0 | 2.22 | 1.84 | 2.10 | 0.01 | 2.75 | 2.89 | 2.89 | -0.02 | 1.666 | 0.853 | 129.68 | 15.0 |
| 15.1 | 2.01 | 1.83 | 2.22 | 0.02 | 2.75 | 2.92 | 3.01 | 0.01 | 1.665 | 0.868 | 132.91 | 15.2 |
| 15.2 | 2.20 | 1.76 | 2.13 | -0.01 | 2.70 | 2.97 | 3.21 | 0.04 | 1.676 | 0.882 | 135.94 | 15.6 |
| 15.3 | 2.13 | 1.74 | 2.15 | -0.02 | 2.79 | 2.76 | 3.21 | 0.01 | 1.665 | 0.876 | 135.84 | 15.4 |
| 15.4 | 2.09 | 1.91 | 2.08 | -0.03 | 2.86 | 2.76 | 3.46 | 0.01 | 1.683 | 0.898 | 140.19 | 15.9 |
| 15.5 | 2.15 | 1.97 | 1.78 | -0.04 | 2.74 | 2.97 | 3.38 | 0.00 | 1.670 | 0.906 | 142.39 | 16.0 |
| 15.6 | 2.37 | 1.81 | 1.66 | -0.02 | 2.78 | 3.08 | 3.41 | -0.05 | 1.672 | 0.924 | 146.06 | 16.5 |
| 15.7 | 2.38 | 1.79 | 1.63 | 0.02 | 3.01 | 2.98 | 3.26 | -0.04 | 1.669 | 0.923 | 146.85 | 16.4 |
| 15.8 | 2.31 | 1.74 | 1.62 | -0.01 | 3.34 | 2.98 | 3.41 | -0.01 | 1.680 | 0.966 | 154.70 | 17.3 |
| 15.9 | 2.09 | 1.78 | 1.46 | 0.02 | 3.23 | 3.11 | 3.25 | -0.03 | 1.649 | 0.970 | 156.26 | 17.2 |
| 16.0 | 2.21 | 1.62 | 1.55 | 0.00 | 3.22 | 3.04 | 3.33 | -0.02 | 1.652 | 0.967 | 156.79 | 17.2 |
| 16.1 | 2.33 | 1.56 | 1.36 | 0.04 | 3.62 | 3.20 | 3.47 | -0.01 | 1.673 | 1.024 | 167.14 | 18.5 |
| 16.2 | 2.04 | 1.57 | 1.22 | 0.04 | 3.94 | 3.08 | 3.31 | -0.01 | 1.645 | 1.046 | 171.73 | 18.7 |
| 16.3 | 1.62 | 1.45 | 1.26 | 0.05 | 3.95 | 3.10 | 3.07 | 0.00 | 1.599 | 1.055 | 174.33 | 18.7 |
| 16.4 | 1.26 | 1.36 | 1.34 | 0.02 | 3.70 | 3.02 | 2.98 | 0.02 | 1.550 | 1.042 | 173.18 | 18.2 |
| 16.5 | 1.12 | 1.38 | 1.44 | 0.02 | 3.71 | 3.16 | 3.15 | 0.00 | 1.566 | 1.066 | 178.35 | 18.9 |
| 17.0 | 1.12 | 1.41 | 1.08 | 0.00 | 3.29 | 3.12 | 3.62 | 0.04 | 1.542 | 1.084 | 186.73 | 19.2 |
| 17.5 | 0.40 | 1.09 | 0.55 | -0.09 | 3.38 | 3.04 | 2.95 | 0.04 | 1.392 | 1.122 | 199.03 | 20.4 |
| 18.0 | 0.55 | 0.57 | 0.76 | -0.03 | 2.83 | 3.13 | 2.95 | -0.03 | 1.353 | 1.098 | 200.29 | 19.7 |
| 18.5 | 0.39 | 0.37 | 0.48 | 0.03 | 2.81 | 3.19 | 2.98 | -0.04 | 1.310 | 1.142 | 214.14 | 21.1 |
| 19.0 | 0.09 | 0.16 | 0.50 | -0.01 | 2.81 | 2.80 | 3.05 | -0.08 | 1.254 | 1.150 | 221.54 | 21.8 |
| 19.5 | 0.20 | 0.10 | -0.15 | 0.09 | 2.43 | 2.61 | 2.81 | 0.04 | 1.155 | 1.133 | 223.90 | 22.0 |
| 20.0 | -0.06 | -0.18 | -0.38 | 0.07 | 2.57 | 2.60 | 2.66 | 0.00 | 1.097 | 1.188 | 240.82 | 24.5 |
| 20.5 | -0.32 | -0.15 | -0.66 | -0.06 | 2.36 | 2.17 | 2.21 | 0.02 | 0.974 | 1.153 | 239.51 | 25.5 |
| 21.0 | -0.35 | -0.06 | -0.41 | 0.04 | 2.06 | 2.36 | 1.90 | 0.00 | 0.962 | 1.095 | 233.14 | 24.1 |
| 21.5 | -0.42 | -0.83 | -0.40 | 0.02 | 1.81 | 2.50 | 1.67 | 0.01 | 0.872 | 1.144 | 249.22 | 27.3 |
| 22.0 | -0.30 | -0.53 | -0.25 | 0.02 | 1.49 | 1.40 | 1.52 | 0.01 | 0.758 | 0.969 | 216.00 | 24.9 |
| 22.5 | -0.12 | -0.19 | -0.15 | -0.02 | 1.29 | 1.42 | 1.53 | 0.06 | 0.797 | 0.887 | 202.29 | 20.6 |
| 23.0 | -0.03 | -0.07 | -0.15 | -0.01 | 1.50 | 1.49 | 1.50 | -0.01 | 0.842 | 0.889 | 207.31 | 19.5 |
| 23.5 | -0.23 | -0.40 | -0.44 | -0.04 | 1.46 | 1.59 | 1.90 | -0.02 | 0.815 | 1.010 | 240.64 | 24.4 |
| 24.0 | -0.05 | -0.34 | -0.37 | 0.06 | 1.17 | 1.05 | 1.05 | -0.02 | 0.658 | 0.830 | 201.84 | 23.7 |
| 24.5 | -0.36 | -0.23 | -0.33 | 0.08 | 1.34 | 1.07 | 1.04 | -0.03 | 0.664 | 0.865 | 214.72 | 24.5 |
| 25.0 | -0.43 | -0.21 | -0.36 | -0.09 | 1.04 | 1.00 | 1.06 | 0.10 | 0.614 | 0.843 | 213.54 | 25.9 |

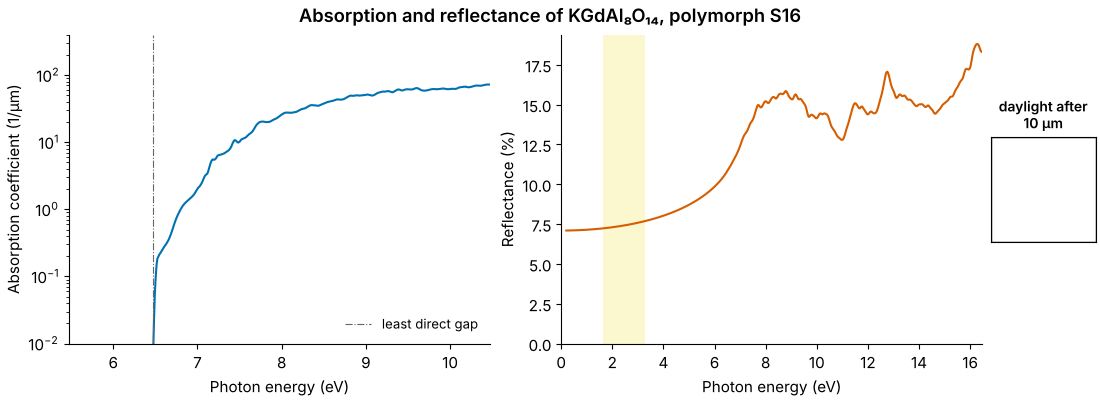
The absorption coefficient of the mean permittivity (left), and the reflectance face on as a mean over polarisations, smoothed by 0.05 eV (middle), moved up by 1.13 eV to HSE06's gap. Yellow marks the visible range. The square is the colour of daylight after 10 µm of the crystal, with no loss to reflection.

Daylight that has passed 10 µm of the crystal has the CIELAB coordinates L* 100, a* 0, b* 0, which is colourless. With no shift it has L* 100, a* 0, b* 0, which is colourless. Daylight and the eye are the CIE's standards, D65 and the observer of 1931.

These are the most prominent peaks of the mean ε₂ between bands below 16 eV, after smoothing by 0.1 eV. The shares are those of the transitions within 0.25 eV of each, by the shells on which they start and end.

| Energy (eV) | ε₂ | Largest shares |
| --- | --- | --- |
| 10.36 | 2.55 | O p → Gd d 36%, O p → O p 20% and O p → O s 10% |
| 12.78 | 3.19 | O p → O p 19%, O p → K d 18% and O p → Al s 14% |

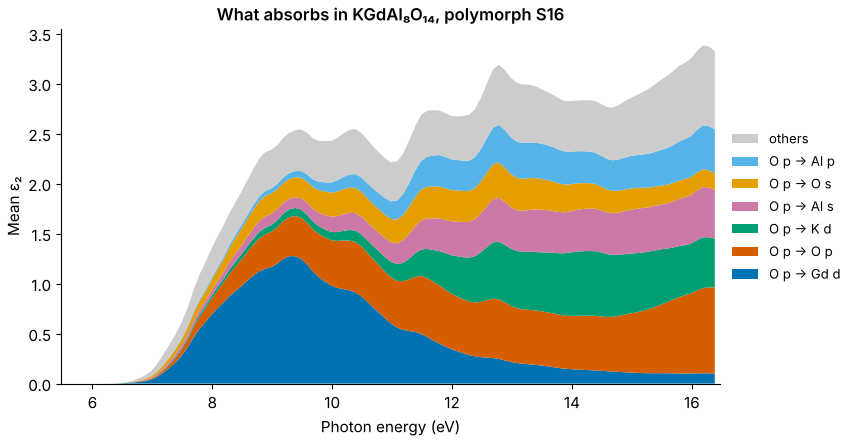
The mean ε₂, moved up by 1.13 eV to HSE06's gap, smoothed by 0.1 eV and split by the shells on which its transitions start and end. The shares are those at the coarser mesh's points, by the states' weights in the atoms' spheres.

#### Energy loss and films

A fast electron loses energy in proportion to −Im(1/ε), which peaks at a plasmon, where ε₁ passes through zero. A peak at which ε₁ stays far from zero comes from transitions between bands, and the main plasmon can lie above the range shown. Local fields, which are left out, move such peaks, and transitions above 30 eV count here only by their static part. The curve is highest near the end of its range, and isn't reliable there, since local fields can damp such a rise strongly and the calculated bands are running out.

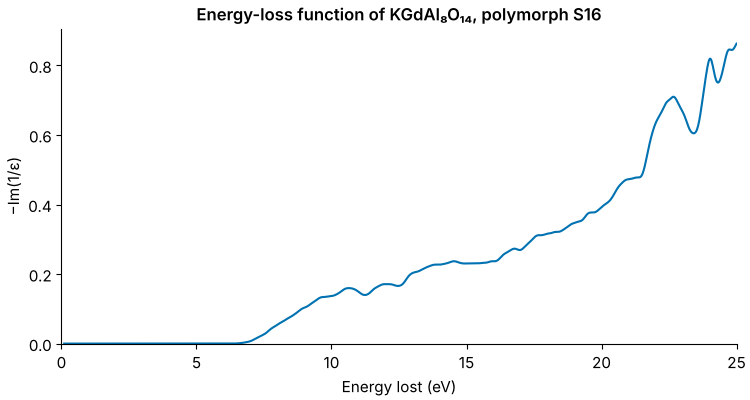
The loss function of the mean permittivity, as fast electrons would see it at small angles, moved up by 1.13 eV to HSE06's gap, smoothed by 0.1 eV.

| Peak (eV) | −Im(1/ε) | ε₁ there | ε₂ there |
| --- | --- | --- | --- |
| 22.66 | 0.71 | -0.12 | 1.37 |

A free-standing film of thickness d passes the share |(1 − r²) e^(iδ) / (1 − r² e^(2iδ))|² of the light, with r = (√ε − 1)/(√ε + 1) and δ = 2π √ε d/λ. The table gives it in %, for the mean permittivity.

| Wavelength (nm) | 50 nm | 200 nm | 1000 nm |
| --- | --- | --- | --- |
| 193 | 99.8 | 96.9 | 67.6 |
| 248 | 81.9 | 99.5 | 89.2 |
| 355 | 73.2 | 100.0 | 100.0 |
| 405 | 74.5 | 84.1 | 81.0 |
| 486 | 77.9 | 74.9 | 89.1 |
| 589 | 82.0 | 90.8 | 97.7 |
| 656 | 84.4 | 98.8 | 81.7 |
| 1064 | 92.6 | 79.2 | 85.5 |
| 1550 | 96.3 | 75.7 | 87.4 |
| 2500 | 98.5 | 83.9 | 77.8 |

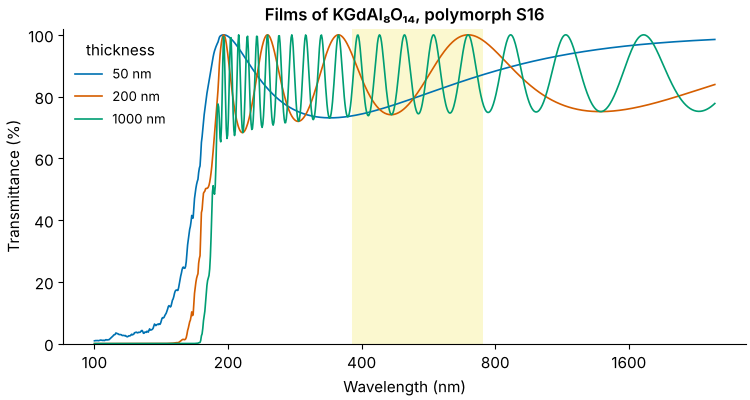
The transmittance of free-standing films of fine grains, with their interference fringes, moved up by 1.13 eV to HSE06's gap. Yellow marks the visible range.

#### Refractive index

Under the gap the principal indices are the roots of the tensor's eigenvalues, and the birefringence is the greatest less the least. The lattice's part, which lowers the index in the infrared, is left out.

| Wavelength (nm) | Least | Middle | Greatest | Mean | Birefringence |
| --- | --- | --- | --- | --- | --- |
| 248 | 1.823 | 1.838 | 1.851 | 1.838 | 0.028 |
| 355 | 1.762 | 1.773 | 1.785 | 1.774 | 0.022 |
| 405 | 1.751 | 1.761 | 1.773 | 1.762 | 0.022 |
| 486 | 1.740 | 1.750 | 1.761 | 1.750 | 0.021 |
| 589 | 1.732 | 1.741 | 1.753 | 1.742 | 0.020 |
| 656 | 1.729 | 1.738 | 1.749 | 1.739 | 0.020 |
| 1064 | 1.722 | 1.730 | 1.741 | 1.731 | 0.020 |
| 1550 | 1.719 | 1.728 | 1.738 | 1.728 | 0.019 |
| 2500 | 1.718 | 1.726 | 1.737 | 1.727 | 0.019 |
| 5000 | 1.717 | 1.726 | 1.736 | 1.726 | 0.019 |

The Abbe number is (n₅₈₉ − 1)/(n₄₈₆ − n₆₅₆) = 0.7422/0.01116 = 67. Infrared phonons and excitons, which are missing, would both lower it.

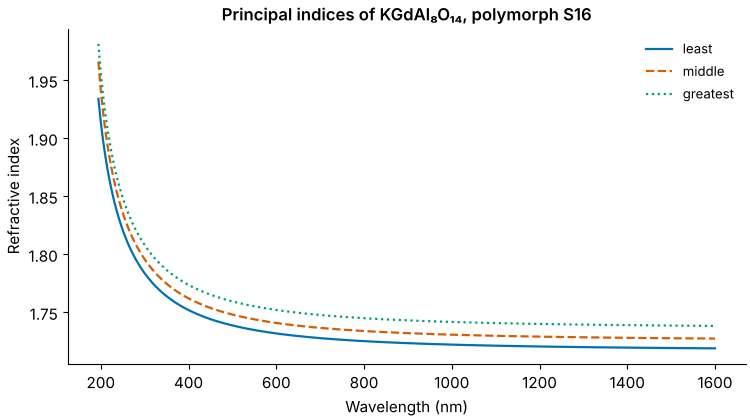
The three principal refractive indices where the crystal doesn't absorb by direct transitions, moved up by 1.13 eV to HSE06's gap. The lattice's part is left out.

Up to 4.86 eV the mean permittivity fits Sellmeier's form n² = 1.7571 + 1.2226 λ²/(λ² − 0.01504), with λ in µm, and misses by 1.5e-04 as a root mean square. From it come the group index, n − λ dn/dλ, and the dispersion of the group velocity, λ³/(2πc²) d²n/dλ². The lattice's part, which turns the dispersion negative in the infrared, is left out.

| Wavelength (nm) | Index | Group index | Dispersion (fs²/mm) |
| --- | --- | --- | --- |
| 355 | 1.774 | 1.880 | 232 |
| 405 | 1.762 | 1.839 | 186 |
| 486 | 1.750 | 1.801 | 142 |
| 589 | 1.742 | 1.775 | 110 |
| 656 | 1.739 | 1.765 | 96 |
| 1064 | 1.731 | 1.741 | 55 |
| 1550 | 1.728 | 1.733 | 37 |
| 2500 | 1.727 | 1.729 | 23 |

#### Error bars

Each value was found again from the coarser mesh's spectrum, and with the gap raised by its own error bar. Its error bar is the root of the sum of the two changes' squares. That covers the sampling of the Brillouin zone alone. The last column has each value with r²SCAN+rVV10+U's own gap, and so shows how much it hangs on the functional. Neither covers excitons, local fields or the lattice's motion.

|  | Finer mesh | Coarser mesh | Gap raised by its error bar | ± | With no shift |
| --- | --- | --- | --- | --- | --- |
| Mean electronic permittivity after the shift | 2.980 | 2.978 | 2.980 | 0.001 | 3.162 |
| Least principal permittivity | 2.948 | 2.948 | 2.948 | 0.000 | 3.126 |
| Greatest principal permittivity | 3.014 | 3.013 | 3.014 | 0.001 | 3.202 |
| Mean index at 589 nm | 1.7422 | 1.7418 | 1.7422 | 0.0004 | 1.8003 |
| Birefringence at 589 nm without local fields | 0.0202 | 0.0200 | 0.0202 | 0.0002 | 0.0231 |
| Abbe number | 66.5 | 66.7 | 66.5 | 0.1 | 51.4 |
| Energy at which absorption first reaches 1 per µm (eV) | 6.800 | 6.815 | 6.800 | 0.015 | 5.711 |
| Absorption 0.5 eV above the least direct gap (1/µm) | 1.78 | 1.93 | 1.78 | 0.15 | 1.46 |
| Absorption 1 eV above the least direct gap (1/µm) | 10.02 | 9.18 | 10.02 | 0.84 | 8.27 |
| Reflectance at 589 nm (%) | 7.33 | 7.32 | 7.33 | 0.01 | 8.17 |

The error bar of HSE06's gaps is the 0.0004 eV between its two meshes, and covers the mesh alone.

#### Limits

The run with spin–orbit coupling gave no result, because the electrons didn't settle.

The filling of the f shell comes from one start, and other fillings weren't searched here.

The shift rests on HSE06. Another hybrid can give another gap, which the error bars don't cover.

Local fields differ between the axes, so they can change the birefringence by far more than its error bar here. A self-consistent response to a field includes them, and this spectrum doesn't.

Transitions within an open shell (d–d or f–f), which are weak but can set a crystal's colour, aren't described by independent electrons. Nor are the multiplets and the pull of a hole left in such a shell, so an edge that starts on one is rough.

HSE06's gap may not have fully settled, since a run with more cycles gives a slightly different one. The error bars don't cover that.



Further known sources of error: the limited number of empty bands; the electrons' incomplete convergence.

## Carrier masses of KGdAl8O14 (S16)

The bands are VASP's, in r²SCAN, with a Hubbard U where the polymorph has one.

The values are those of state S16, which stands for the polymorph.

### The bands

The cell, in Å, is the one relaxed in r²SCAN+rVV10, with 24 atoms. Tensors below are in its Cartesian frame, directions in square brackets are the nearest short multiples of its vectors, within 8°, and k-points are fractions of its reciprocal vectors.

```
    5.4361     0.0000    -0.0016
   -2.6712     0.0000     5.4872
    2.7180    -7.7633    -0.0008
```

The density was found in r²SCAN+U without spin–orbit coupling, in VASP, with plane waves to 500 eV on a 6×5×6 mesh. rVV10, which serves the forces, is left out. U − J is 4.4 eV on Gd f, as fixed by linear response in this compound. The moments were started parallel, which needn't be the lowest order, and the cell ended with 7.0 μB. That state is kept at every temperature. That parts the two spins' edges by 17 meV for holes and 53 meV for electrons. Once heat disorders the moments both spins would count alike, which can double a band's effective density of states and add up to (k/e) ln 2 to the size of its Seebeck coefficient.

VASP printed these iterations, with the energy, its change and the residuals:

```
       N       E                     dE             d eps       ncg     rms          rms(c)
DAV:   1     0.194504286198E+04    0.19450E+04   -0.57989E+04 21208   0.167E+03
DAV:   2     0.510294424255E+02   -0.18940E+04   -0.17297E+04 27176   0.696E+02
DAV:   3    -0.292446708254E+03   -0.34348E+03   -0.32945E+03 27984   0.266E+02
DAV:   4    -0.319471793308E+03   -0.27025E+02   -0.26632E+02 34920   0.917E+01
DAV:   5    -0.320476291986E+03   -0.10045E+01   -0.99830E+00 34536   0.190E+01
DAV:   6    -0.320541538086E+03   -0.65246E-01   -0.65156E-01 40856   0.429E+00    0.609E+01
DAV:   7    -0.269189070935E+03    0.51352E+02   -0.20320E+01 33248   0.249E+01    0.411E+01
DAV:   8    -0.265206822320E+03    0.39822E+01   -0.14316E+01 36568   0.448E+01    0.402E+01
DAV:   9    -0.264982782261E+03    0.22404E+00   -0.37600E+00 34896   0.109E+01    0.549E+01
DAV:  10    -0.264778743825E+03    0.20404E+00   -0.12930E+00 36824   0.112E+01    0.928E+01
DAV:  11    -0.264843712893E+03   -0.64969E-01   -0.16663E+00 30104   0.707E+00    0.185E+01
DAV:  12    -0.264906793640E+03   -0.63081E-01   -0.32673E-01 32464   0.711E+00    0.162E+01
DAV:  13    -0.264933229703E+03   -0.26436E-01   -0.10012E-01 33000   0.204E+00    0.151E+01
DAV:  14    -0.264932837348E+03    0.39236E-03   -0.19094E-02 36912   0.123E+00    0.988E+00
DAV:  15    -0.264933283492E+03   -0.44614E-03   -0.41206E-03 35592   0.443E-01    0.609E+00
DAV:  16    -0.264935461585E+03   -0.21781E-02   -0.68280E-03 33576   0.831E-01    0.162E+00
DAV:  17    -0.264935701648E+03   -0.24006E-03   -0.31628E-03 34504   0.424E-01    0.233E+00
DAV:  18    -0.264935747027E+03   -0.45379E-04   -0.43677E-04 33488   0.176E-01    0.116E+00
DAV:  19    -0.264935774844E+03   -0.27817E-04   -0.22474E-04 28888   0.151E-01    0.350E-01
DAV:  20    -0.264935791061E+03   -0.16217E-04   -0.11066E-04 19824   0.596E-02    0.160E-01
DAV:  21    -0.264935791203E+03   -0.14153E-06   -0.17423E-05 13568   0.375E-02
   1 F= -.26493579E+03 E0= -.26493579E+03  d E =-.540322E-39  mag=     7.0000
```

Transport needs the bands' slopes within a few kT of each edge, which a uniform mesh smooths over where a valley is narrow. So the levels were found on a 10×8×10 mesh. No band bends sharply enough near an edge to need a finer spacing there. The mesh has 227 distinct k-points. 16 valence and 14 conduction levels come within 1.2 eV of the edges, and BoltzTraP2 fitted each by a Fourier series that reaches 143 Å in real space. The density, the levels and the fit took 2606 s on 16 CPUs (AMD EPYC).

These are the levels in eV that VASP returned at the 160 k-points that come nearest to either edge, with the nearest first. V1 is the highest valence level and C1 the lowest conduction level.

| k | V3 | V2 | V1 | C1 | C2 | C3 |
| --- | --- | --- | --- | --- | --- | --- |
| (0, 0.5, 0.5) | 6.5283 | 6.5381 | 6.5534 | 11.8977 | 11.9844 | 12.0656 |
| (0, 0.5, 0) | 6.4721 | 6.6049 | 6.6223 | 11.9835 | 11.9944 | 12.0654 |
| (0, 0.5, 0.1) | 6.4755 | 6.6005 | 6.6178 | 11.9756 | 11.9935 | 12.0652 |
| (0, 0.5, 0.4) | 6.5167 | 6.5507 | 6.5664 | 11.9064 | 11.9854 | 12.0651 |
| (0, 0.5, 0.2) | 6.4851 | 6.5881 | 6.6051 | 11.9548 | 11.9912 | 12.0649 |
| (0, 0.5, 0.3) | 6.4997 | 6.5704 | 6.5867 | 11.9285 | 11.9880 | 12.0647 |
| (0, 0.375, 0.5) | 6.4796 | 6.4993 | 6.5140 | 11.9319 | 11.9810 | 12.0668 |
| (0, 0.375, 0) | 6.4286 | 6.5655 | 6.5820 | 11.9887 | 11.9934 | 12.0649 |
| (0, 0.375, 0.4) | 6.4699 | 6.5108 | 6.5256 | 11.9384 | 11.9818 | 12.0661 |
| (0, 0.375, 0.1) | 6.4319 | 6.5611 | 6.5774 | 11.9880 | 11.9880 | 12.0649 |
| (0.1, 0.375, 0.5) | 6.4403 | 6.4738 | 6.4897 | 11.9486 | 11.9851 | 12.0645 |
| (0, 0, 0) | 6.2370 | 6.3854 | 6.3947 | 11.9511 | 11.9938 | 12.0536 |
| (0.1, 0.5, 0.5) | 6.4532 | 6.4836 | 6.4979 | 11.9511 | 11.9860 | 12.0611 |
| (0, 0, 0.1) | 6.2390 | 6.3806 | 6.3900 | 11.9522 | 11.9982 | 12.0558 |
| (0, 0.375, 0.3) | 6.4543 | 6.5304 | 6.5457 | 11.9547 | 11.9838 | 12.0652 |
| (0, 0, 0.2) | 6.2451 | 6.3671 | 6.3766 | 11.9553 | 12.0101 | 12.0602 |
| (0, 0.375, 0.2) | 6.4408 | 6.5485 | 6.5644 | 11.9736 | 11.9862 | 12.0649 |
| (0.1, 0, 0) | 6.1685 | 6.3006 | 6.3091 | 11.9566 | 12.0580 | 12.0615 |
| (0.1, 0, 0.2) | 6.1735 | 6.2969 | 6.3057 | 11.9585 | 12.0605 | 12.0706 |
| (0.1, −0.125, 0) | 6.1779 | 6.2960 | 6.3046 | 11.9585 | 12.0560 | 12.0782 |
| (0, 0, 0.3) | 6.2557 | 6.3474 | 6.3573 | 11.9587 | 12.0259 | 12.0644 |
| (0, 0.125, 0) | 6.2633 | 6.4112 | 6.4221 | 11.9588 | 11.9995 | 12.0577 |
| (0, 0.125, 0.1) | 6.2655 | 6.4066 | 6.4174 | 11.9596 | 12.0033 | 12.0588 |
| (0.1, −0.125, 0.2) | 6.1817 | 6.2960 | 6.3045 | 11.9601 | 12.0576 | 12.0790 |
| (0.1, 0, 0.3) | 6.1826 | 6.2875 | 6.2969 | 11.9612 | 12.0637 | 12.0767 |
| (0, 0, 0.4) | 6.2695 | 6.3256 | 6.3361 | 11.9613 | 12.0398 | 12.0671 |
| (0, 0.125, 0.2) | 6.2720 | 6.3932 | 6.4040 | 11.9615 | 12.0126 | 12.0615 |
| (0.1, 0.375, 0.4) | 6.4340 | 6.4838 | 6.4999 | 11.9621 | 11.9866 | 12.0644 |
| (0, 0, 0.5) | 6.2782 | 6.3132 | 6.3245 | 11.9622 | 12.0454 | 12.0681 |
| (0.1, −0.125, 0.3) | 6.1900 | 6.2915 | 6.2997 | 11.9625 | 12.0599 | 12.0787 |
| (0, 0.125, 0.3) | 6.2828 | 6.3739 | 6.3846 | 11.9637 | 12.0234 | 12.0647 |
| (0.1, 0, 0.4) | 6.1952 | 6.2732 | 6.2833 | 11.9638 | 12.0664 | 12.0764 |
| (0.1, −0.125, 0.4) | 6.2023 | 6.2806 | 6.2888 | 11.9648 | 12.0621 | 12.0785 |
| (0.2, −0.125, 0.1) | 5.9894 | 6.0683 | 6.0717 | 11.9651 | 12.0579 | 12.0797 |
| (0.1, 0, 0.5) | 6.2065 | 6.2593 | 6.2705 | 11.9652 | 12.0679 | 12.0763 |
| (0, 0.125, 0.4) | 6.2964 | 6.3527 | 6.3638 | 11.9653 | 12.0318 | 12.0672 |
| (0.2, −0.125, 0) | 5.9898 | 6.0791 | 6.0827 | 11.9657 | 12.0583 | 12.0796 |
| (0, 0.125, 0.5) | 6.3047 | 6.3406 | 6.3524 | 11.9658 | 12.0350 | 12.0681 |
| (0.1, −0.125, 0.5) | 6.2140 | 6.2692 | 6.2776 | 11.9661 | 12.0634 | 12.0783 |
| (0.1, 0.5, 0.4) | 6.4460 | 6.4928 | 6.5076 | 11.9670 | 11.9876 | 12.0611 |
| (0.2, −0.125, 0.3) | 5.9865 | 6.0996 | 6.1042 | 11.9675 | 12.0593 | 12.0794 |
| (0.1, 0.125, 0) | 6.2209 | 6.3587 | 6.3709 | 11.9676 | 12.0542 | 12.0639 |
| (0.2, 0, 0.1) | 5.9960 | 6.1290 | 6.1387 | 11.9682 | 12.0637 | 12.0774 |
| (0.1, 0.125, 0.2) | 6.2267 | 6.3507 | 6.3629 | 11.9684 | 12.0601 | 12.0651 |
| (0.2, 0, 0) | 6.0048 | 6.1278 | 6.1372 | 11.9687 | 12.0643 | 12.0774 |
| (0.1, 0.125, 0.3) | 6.2364 | 6.3367 | 6.3491 | 11.9694 | 12.0672 | 12.0684 |
| (0.2, −0.125, 0.4) | 5.9953 | 6.1133 | 6.1190 | 11.9695 | 12.0604 | 12.0791 |
| (0.2, 0, 0.3) | 6.0217 | 6.1257 | 6.1348 | 11.9701 | 12.0657 | 12.0771 |
| (0.1, 0.125, 0.4) | 6.2466 | 6.3206 | 6.3337 | 11.9704 | 12.0693 | 12.0752 |
| (0.1, 0.125, 0.5) | 6.2537 | 6.3085 | 6.3228 | 11.9710 | 12.0708 | 12.0748 |
| (0.2, −0.125, 0.5) | 6.0087 | 6.1166 | 6.1229 | 11.9711 | 12.0613 | 12.0788 |
| (0.1, −0.25, 0) | 6.2444 | 6.3591 | 6.3706 | 11.9715 | 12.0568 | 12.0804 |
| (0.2, 0, 0.4) | 6.0308 | 6.1248 | 6.1352 | 11.9717 | 12.0672 | 12.0767 |
| (0.2, −0.125, −0.4) | 6.0151 | 6.1160 | 6.1226 | 11.9717 | 12.0617 | 12.0786 |
| (0.1, −0.25, 0.2) | 6.2488 | 6.3555 | 6.3663 | 11.9719 | 12.0573 | 12.0800 |
| (0.1, −0.25, 0.3) | 6.2567 | 6.3484 | 6.3582 | 11.9723 | 12.0582 | 12.0794 |
| (0.1, −0.25, 0.4) | 6.2664 | 6.3392 | 6.3481 | 11.9727 | 12.0594 | 12.0788 |
| (0.1, −0.25, 0.5) | 6.2744 | 6.3314 | 6.3399 | 11.9728 | 12.0602 | 12.0784 |
| (0.2, −0.25, 0.1) | 6.0407 | 6.1058 | 6.1127 | 11.9728 | 12.0541 | 12.0824 |
| (0.2, 0, 0.5) | 6.0298 | 6.1252 | 6.1380 | 11.9730 | 12.0685 | 12.0764 |
| (0.2, −0.25, 0) | 6.0436 | 6.1139 | 6.1198 | 11.9732 | 12.0541 | 12.0824 |
| (0.2, 0, −0.4) | 6.0275 | 6.1255 | 6.1395 | 11.9735 | 12.0690 | 12.0762 |
| (0, 0.25, 0.5) | 6.3813 | 6.4143 | 6.4275 | 11.9736 | 11.9955 | 12.0680 |
| (0, 0.25, 0.4) | 6.3732 | 6.4253 | 6.4382 | 11.9737 | 11.9972 | 12.0671 |
| (0.2, −0.25, 0.3) | 6.0477 | 6.1349 | 6.1397 | 11.9740 | 12.0541 | 12.0822 |
| (0, 0.25, 0.3) | 6.3594 | 6.4454 | 6.4585 | 11.9741 | 12.0008 | 12.0653 |
| (0, 0.25, 0.2) | 6.3477 | 6.4643 | 6.4777 | 11.9745 | 12.0036 | 12.0637 |
| (0, 0.25, 0) | 6.3375 | 6.4820 | 6.4960 | 11.9748 | 12.0045 | 12.0625 |
| (0, 0.25, 0.1) | 6.3402 | 6.4774 | 6.4912 | 11.9748 | 12.0045 | 12.0628 |
| (0.2, −0.25, 0.4) | 6.0511 | 6.1579 | 6.1626 | 11.9749 | 12.0543 | 12.0820 |
| (0.3, −0.125, 0.1) | 5.8432 | 6.0343 | 6.0520 | 11.9753 | 12.0627 | 12.0798 |
| (0.2, −0.25, 0.5) | 6.0550 | 6.1735 | 6.1786 | 11.9756 | 12.0545 | 12.0818 |
| (0.2, −0.25, −0.4) | 6.0569 | 6.1787 | 6.1839 | 11.9759 | 12.0546 | 12.0817 |
| (0.3, −0.125, 0) | 5.8457 | 6.0304 | 6.0484 | 11.9761 | 12.0629 | 12.0796 |
| (0.1, 0.5, 0) | 6.4208 | 6.5262 | 6.5431 | 11.9942 | 12.0320 | 12.0631 |
| (0.3, −0.125, 0.4) | 5.8657 | 6.0249 | 6.0432 | 11.9775 | 12.0633 | 12.0791 |
| (0.3, −0.25, 0.1) | 5.8145 | 6.0095 | 6.0238 | 11.9777 | 12.0551 | 12.0825 |
| (0.3, −0.25, 0) | 5.8372 | 6.0156 | 6.0294 | 11.9783 | 12.0548 | 12.0823 |
| (0.3, −0.125, 0.5) | 5.8860 | 6.0208 | 6.0394 | 11.9788 | 12.0638 | 12.0785 |
| (0.1, 0.25, 0.5) | 6.3475 | 6.3963 | 6.4123 | 11.9789 | 12.0119 | 12.0693 |
| (0.2, 0.125, 0.1) | 6.0951 | 6.2059 | 6.2198 | 11.9789 | 12.0681 | 12.0766 |
| (0.2, 0.125, 0) | 6.1014 | 6.2024 | 6.2162 | 11.9790 | 12.0683 | 12.0766 |
| (0.2, 0.125, 0.3) | 6.1149 | 6.1948 | 6.2084 | 11.9791 | 12.0687 | 12.0764 |
| (0.2, 0.125, 0.4) | 6.1196 | 6.1930 | 6.2081 | 11.9793 | 12.0695 | 12.0760 |
| (0.2, 0.125, 0.5) | 6.1079 | 6.2001 | 6.2178 | 11.9794 | 12.0703 | 12.0755 |
| (0.3, −0.25, 0.4) | 5.8550 | 6.0315 | 6.0448 | 11.9794 | 12.0544 | 12.0819 |
| (0.1, 0.25, 0.4) | 6.3427 | 6.4065 | 6.4219 | 11.9795 | 12.0172 | 12.0683 |
| (0.2, 0.125, −0.4) | 6.0981 | 6.2045 | 6.2232 | 11.9795 | 12.0707 | 12.0752 |
| (0.3, −0.125, −0.4) | 5.8924 | 6.0190 | 6.0380 | 11.9795 | 12.0642 | 12.0780 |
| (0.3, 0, 0.1) | 5.8202 | 6.0373 | 6.0558 | 11.9801 | 12.0691 | 12.0777 |
| (0.3, −0.25, 0.5) | 5.8531 | 6.0523 | 6.0657 | 11.9803 | 12.0540 | 12.0814 |
| (0.3, 0, 0) | 5.8660 | 6.0320 | 6.0507 | 11.9805 | 12.0694 | 12.0777 |
| (0.1, 0.25, 0.3) | 6.3338 | 6.4222 | 6.4374 | 11.9806 | 12.0252 | 12.0676 |
| (0.1, −0.375, 0.5) | 6.3735 | 6.4190 | 6.4303 | 11.9807 | 12.0173 | 12.0598 |
| (0.3, −0.25, −0.4) | 5.8420 | 6.0658 | 6.0796 | 11.9809 | 12.0539 | 12.0811 |
| (0.3, 0, 0.4) | 5.9120 | 6.0285 | 6.0485 | 11.9812 | 12.0700 | 12.0775 |
| (0.1, 0.25, 0.2) | 6.3246 | 6.4368 | 6.4523 | 11.9816 | 12.0328 | 12.0672 |
| (0.1, −0.375, 0.4) | 6.3675 | 6.4265 | 6.4384 | 11.9818 | 12.0291 | 12.0594 |
| (0.3, 0, 0.5) | 5.9297 | 6.0372 | 6.0600 | 11.9819 | 12.0708 | 12.0771 |
| (0.1, 0.25, 0) | 6.3189 | 6.4453 | 6.4611 | 11.9822 | 12.0376 | 12.0671 |
| (0.1, 0.375, 0) | 6.4088 | 6.5203 | 6.5378 | 11.9927 | 12.0198 | 12.0661 |
| (0.3, 0, −0.4) | 5.9260 | 6.0501 | 6.0749 | 11.9823 | 12.0714 | 12.0767 |
| (0.2, −0.375, −0.4) | 6.1498 | 6.2635 | 6.2709 | 11.9828 | 12.0521 | 12.0807 |
| (0.2, −0.375, 0.5) | 6.1522 | 6.2572 | 6.2646 | 11.9831 | 12.0522 | 12.0809 |
| (0.1, −0.375, 0.3) | 6.3586 | 6.4375 | 6.4504 | 11.9833 | 12.0464 | 12.0592 |
| (0.2, −0.375, 0.4) | 6.1580 | 6.2413 | 6.2489 | 11.9836 | 12.0527 | 12.0813 |
| (0.1, 0.375, 0.3) | 6.4239 | 6.4987 | 6.5152 | 11.9838 | 11.9890 | 12.0648 |
| (0.2, −0.375, 0.3) | 6.1625 | 6.2242 | 6.2327 | 11.9843 | 12.0534 | 12.0817 |
| (0.4, −0.25, 0.2) | 5.8565 | 6.0477 | 6.0643 | 11.9843 | 12.0596 | 12.0816 |
| (0.4, −0.25, 0.1) | 5.8561 | 6.0465 | 6.0635 | 11.9846 | 12.0593 | 12.0813 |
| (0.4, −0.125, 0.2) | 5.8538 | 6.0380 | 6.0604 | 11.9846 | 12.0692 | 12.0794 |
| (0.2, −0.375, 0) | 6.1619 | 6.2142 | 6.2245 | 11.9848 | 12.0540 | 12.0820 |
| (0.1, 0.5, 0.2) | 6.4264 | 6.5187 | 6.5352 | 11.9927 | 12.0167 | 12.0624 |
| (0.1, −0.375, 0.2) | 6.3502 | 6.4480 | 6.4620 | 11.9849 | 12.0593 | 12.0618 |
| (0.4, −0.125, 0.1) | 5.8519 | 6.0365 | 6.0591 | 11.9849 | 12.0692 | 12.0792 |
| (0.2, −0.375, 0.1) | 6.1602 | 6.2115 | 6.2229 | 11.9850 | 12.0543 | 12.0821 |
| (0.4, −0.25, 0) | 5.8542 | 6.0440 | 6.0618 | 11.9853 | 12.0588 | 12.0805 |
| (0.3, −0.375, 0.1) | 5.9190 | 6.0038 | 6.0158 | 11.9855 | 12.0514 | 12.0830 |
| (0.4, −0.125, 0) | 5.8458 | 6.0332 | 6.0561 | 11.9855 | 12.0691 | 12.0787 |
| (0.3, −0.375, 0) | 5.9240 | 6.0280 | 6.0381 | 11.9856 | 12.0507 | 12.0830 |
| (0.3, −0.375, 0.4) | 5.9142 | 6.0680 | 6.0778 | 11.9856 | 12.0498 | 12.0829 |
| (0.3, −0.375, 0.5) | 5.8977 | 6.1059 | 6.1163 | 11.9857 | 12.0489 | 12.0828 |
| (0.3, −0.375, −0.4) | 5.8836 | 6.1284 | 6.1392 | 11.9857 | 12.0483 | 12.0827 |
| (0.1, −0.375, 0) | 6.3452 | 6.4545 | 6.4691 | 11.9858 | 12.0596 | 12.0703 |
| (0.2, 0.25, −0.4) | 6.2102 | 6.3023 | 6.3207 | 11.9859 | 12.0660 | 12.0742 |
| (0.4, −0.25, 0.5) | 5.8488 | 6.0426 | 6.0615 | 11.9862 | 12.0582 | 12.0793 |
| (0.2, 0.25, 0.5) | 6.2180 | 6.2984 | 6.3163 | 11.9863 | 12.0660 | 12.0746 |
| (0.4, −0.125, 0.5) | 5.8352 | 6.0313 | 6.0547 | 11.9863 | 12.0692 | 12.0777 |
| (0.4, −0.25, −0.4) | 5.8388 | 6.0436 | 6.0634 | 11.9869 | 12.0577 | 12.0782 |
| (0.4, −0.125, −0.4) | 5.8299 | 6.0323 | 6.0562 | 11.9870 | 12.0693 | 12.0767 |
| (0.3, 0.125, −0.4) | 5.9793 | 6.1164 | 6.1416 | 11.9871 | 12.0708 | 12.0766 |
| (0.3, 0.125, 0.5) | 5.9994 | 6.0955 | 6.1192 | 11.9872 | 12.0705 | 12.0769 |
| (0.4, −0.25, −0.3) | 5.8312 | 6.0447 | 6.0649 | 11.9872 | 12.0575 | 12.0778 |
| (0.4, −0.125, −0.3) | 5.8361 | 6.0336 | 6.0577 | 11.9872 | 12.0694 | 12.0764 |
| (0.2, 0.25, 0.4) | 6.2314 | 6.2911 | 6.3080 | 11.9873 | 12.0662 | 12.0754 |
| (0.3, 0.125, 0.4) | 6.0153 | 6.0677 | 6.0877 | 11.9874 | 12.0702 | 12.0770 |
| (0.4, −0.375, 0.2) | 5.7488 | 6.0149 | 6.0291 | 11.9875 | 12.0516 | 12.0823 |
| (0.4, −0.375, 0.1) | 5.7465 | 6.0180 | 6.0321 | 11.9876 | 12.0513 | 12.0820 |
| (0.3, 0.125, 0) | 5.9991 | 6.0620 | 6.0788 | 11.9877 | 12.0702 | 12.0769 |
| (0.3, 0.125, 0.1) | 5.9695 | 6.0683 | 6.0848 | 11.9879 | 12.0704 | 12.0766 |
| (0.4, −0.375, 0) | 5.7535 | 6.0284 | 6.0424 | 11.9879 | 12.0505 | 12.0815 |
| (0.4, 0, 0.2) | 5.7339 | 6.0221 | 6.0445 | 11.9881 | 12.0738 | 12.0774 |
| (0.4, 0, 0.1) | 5.7440 | 6.0218 | 6.0442 | 11.9882 | 12.0738 | 12.0775 |
| (0.4, 0, 0) | 5.7908 | 6.0227 | 6.0455 | 11.9883 | 12.0737 | 12.0777 |
| (0.4, −0.375, 0.5) | 5.7675 | 6.0454 | 6.0600 | 11.9883 | 12.0496 | 12.0808 |
| (0.2, 0.25, 0.3) | 6.2357 | 6.2901 | 6.3065 | 11.9885 | 12.0668 | 12.0761 |
| (0.2, 0.5, −0.4) | 6.2566 | 6.3430 | 6.3549 | 11.9886 | 12.0547 | 12.0771 |
| (0.4, 0, 0.5) | 5.8273 | 6.0293 | 6.0534 | 11.9886 | 12.0740 | 12.0775 |
| (0.4, −0.375, −0.4) | 5.7692 | 6.0625 | 6.0778 | 11.9887 | 12.0489 | 12.0803 |
| (0.4, 0, −0.4) | 5.8421 | 6.0405 | 6.0662 | 11.9888 | 12.0746 | 12.0771 |
| (0.4, −0.375, −0.3) | 5.7669 | 6.0697 | 6.0853 | 11.9888 | 12.0487 | 12.0802 |
| (0.4, 0, −0.3) | 5.8445 | 6.0462 | 6.0725 | 11.9889 | 12.0750 | 12.0767 |
| (0.2, 0.5, 0.5) | 6.2607 | 6.3389 | 6.3508 | 11.9892 | 12.0549 | 12.0774 |
| (0.2, 0.25, 0) | 6.2307 | 6.2954 | 6.3121 | 11.9895 | 12.0674 | 12.0764 |
| (0.2, 0.25, 0.1) | 6.2275 | 6.2985 | 6.3153 | 11.9899 | 12.0678 | 12.0764 |
| (0.2, 0.375, −0.4) | 6.2883 | 6.3650 | 6.3808 | 11.9900 | 12.0491 | 12.0597 |
| (0.1, 0.5, 0.3) | 6.4358 | 6.5062 | 6.5219 | 11.9902 | 11.9920 | 12.0616 |
| (0.5, 0.125, −0.3) | 5.8742 | 6.0469 | 6.0732 | 11.9904 | 12.0743 | 12.0784 |
| (0.5, 0.25, −0.3) | 5.9068 | 6.0897 | 6.1093 | 11.9904 | 12.0652 | 12.0801 |
| (0.1, 0.375, 0.2) | 6.4145 | 6.5124 | 6.5295 | 11.9913 | 12.0058 | 12.0655 |

BoltzTraP2 returned 6.6222 eV for the valence band's top and 11.8978 eV for the conduction band's bottom. Their difference is a gap of 5.276 eV, against 3.490 eV in the run that relaxed the cell, which had rVV10 and other settings, and no Hubbard term. The gap is left as it is, with no hybrid's correction.

A series can swing between its points, so 36 further k-points beside the edges were calculated and kept out of the fit:

| k | V1 calculated | V1 fitted | C1 calculated | C1 fitted |
| --- | --- | --- | --- | --- |
| (0.007, 0.371, 0.011) | 6.5819 | 6.5818 | 11.9887 | 11.9887 |
| (0.005, 0.395, −0.006) | 6.5942 | 6.5942 | 11.9900 | 11.9900 |
| (−0.019, 0.387, 0.009) | 6.5800 | 6.5799 | 11.9890 | 11.9890 |
| (−0.035, 0.426, −0.058) | 6.5891 | 6.5889 | 11.9914 | 11.9914 |
| (0.007, 0.371, 0.411) | 6.5238 | 6.5238 | 11.9368 | 11.9369 |
| (0.005, 0.395, 0.394) | 6.5396 | 6.5394 | 11.9296 | 11.9296 |
| (−0.019, 0.387, 0.409) | 6.5215 | 6.5214 | 11.9391 | 11.9390 |
| (−0.035, 0.426, 0.342) | 6.5432 | 6.5431 | 11.9403 | 11.9401 |
| (0.007, 0.371, −0.489) | 6.5138 | 6.5138 | 11.9314 | 11.9314 |
| (0.005, 0.395, 0.494) | 6.5261 | 6.5263 | 11.9213 | 11.9214 |
| (−0.019, 0.387, −0.491) | 6.5140 | 6.5140 | 11.9348 | 11.9347 |
| (−0.035, 0.426, 0.442) | 6.5270 | 6.5272 | 11.9270 | 11.9269 |
| (0.007, 0.496, 0.011) | 6.6219 | 6.6219 | 11.9836 | 11.9837 |
| (0.005, −0.48, −0.006) | 6.6206 | 6.6206 | 11.9841 | 11.9841 |
| (−0.019, −0.488, 0.009) | 6.6195 | 6.6194 | 11.9848 | 11.9848 |
| (−0.035, −0.449, −0.058) | 6.6098 | 6.6096 | 11.9869 | 11.9870 |
| (0.007, 0.496, 0.111) | 6.6167 | 6.6167 | 11.9746 | 11.9746 |
| (0.005, −0.48, 0.094) | 6.6169 | 6.6169 | 11.9776 | 11.9776 |
| (−0.019, −0.488, 0.109) | 6.6133 | 6.6134 | 11.9740 | 11.9740 |
| (−0.035, −0.449, 0.042) | 6.6089 | 6.6087 | 11.9854 | 11.9855 |
| (0.007, 0.496, 0.211) | 6.6034 | 6.6035 | 11.9530 | 11.9530 |
| (0.005, −0.48, 0.194) | 6.6048 | 6.6049 | 11.9579 | 11.9579 |
| (−0.019, −0.488, 0.209) | 6.5994 | 6.5994 | 11.9515 | 11.9515 |
| (−0.035, −0.449, 0.142) | 6.5993 | 6.5993 | 11.9694 | 11.9693 |
| (0.007, 0.496, 0.311) | 6.5848 | 6.5848 | 11.9266 | 11.9267 |
| (0.005, −0.48, 0.294) | 6.5868 | 6.5868 | 11.9319 | 11.9319 |
| (−0.019, −0.488, 0.309) | 6.5805 | 6.5804 | 11.9251 | 11.9252 |
| (−0.035, −0.449, 0.242) | 6.5830 | 6.5829 | 11.9446 | 11.9446 |
| (0.007, 0.496, 0.411) | 6.5646 | 6.5645 | 11.9053 | 11.9053 |
| (0.005, −0.48, 0.394) | 6.5666 | 6.5664 | 11.9092 | 11.9093 |
| (−0.019, −0.488, 0.409) | 6.5607 | 6.5605 | 11.9050 | 11.9050 |
| (−0.035, −0.449, 0.342) | 6.5635 | 6.5632 | 11.9202 | 11.9203 |
| (0.007, 0.496, −0.489) | 6.5533 | 6.5533 | 11.8979 | 11.8980 |
| (0.005, −0.48, 0.494) | 6.5521 | 6.5522 | 11.8992 | 11.8992 |
| (−0.019, −0.488, −0.491) | 6.5522 | 6.5522 | 11.8995 | 11.8995 |
| (−0.035, −0.449, 0.442) | 6.5465 | 6.5464 | 11.9058 | 11.9058 |

Over all the bands, weighted by how near each level is to its edge, the root mean square miss is 0.2 meV. The series doesn't overshoot the calculated edges.

### Valleys and band edges

A valley is a minimum of a band's distance from the gap. Minima with a barrier of under 15 meV between them count as one valley, which is placed at a point of symmetry if it holds one, and its depth is that of its lowest point. These lie within 0.3 eV of their edge. Copies are those that symmetry makes, less any that are joined in that way, and more copies or bands hold more carriers at the same energy. Each band here holds one electron to a cell, since the two spins are counted apart.

| Carriers | k | Depth (eV) | Copies | Bands |
| --- | --- | --- | --- | --- |
| holes | (0, 0.5, 0) | 0.000 | 1 | 1 |
| holes | (0, 0.5, 0) | 0.017 | 1 | 1 |
| holes | (0, 0.5, 0.5) | 0.094 | 1 | 2 |
| electrons | (0, 0.5, 0.5) | 0.000 | 1 | 1 |
| electrons | (0, 0, 0) | 0.053 | 1 | 1 |
| electrons | (0.5, 0.5, 0.5) | 0.150 | 1 | 1 |
| electrons | (0, 0.5, 0.5) | 0.171 | 1 | 1 |
| electrons | (0.5, 0.5, 0) | 0.187 | 1 | 1 |
| electrons | (0.5, 0, 0) | 0.195 | 1 | 1 |
| electrons | (0, 0, 0) | 0.229 | 1 | 1 |
| electrons | (0, 0.5, 0) | 0.235 | 1 | 1 |
| electrons | (0, 0, 0) | 0.271 | 1 | 1 |
| electrons | (0, 0.5, 0.5) | 0.299 | 1 | 1 |

The highest valence band is 0.61 eV wide among the calculated points, and the lowest conduction band 0.53 eV.

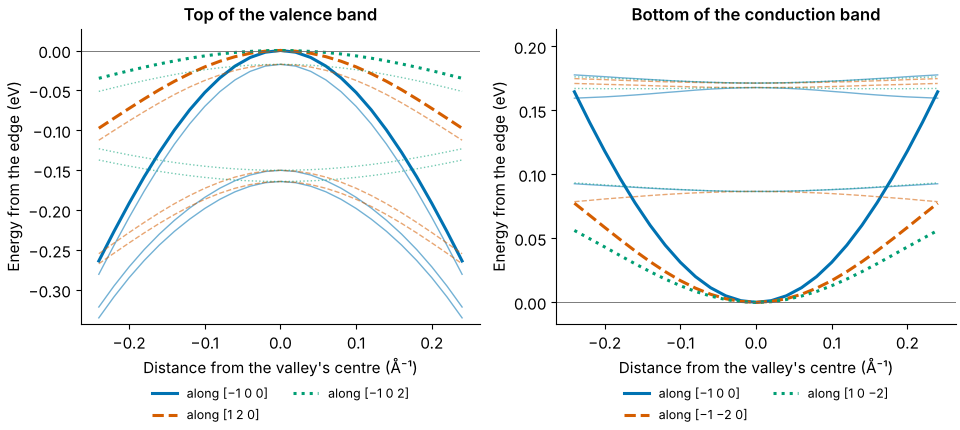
The interpolated bands of KGdAl8O14 (S16) near each edge, in r²SCAN+U, along the three principal axes of that side's conductivity. Thick lines are the band at the edge, and thin ones any of the next three that come into view. The two panels have their own scales.

The band at the holes' edge, in eV from that edge, through k = (0, 0.5, 0):

| Distance (Å⁻¹) | Along [−1 0 0] | Along [1 2 0] | Along [−1 0 2] |
| --- | --- | --- | --- |
| −0.24 | −0.2637 | −0.0974 | −0.0348 |
| −0.22 | −0.2268 | −0.0849 | −0.0300 |
| −0.20 | −0.1915 | −0.0726 | −0.0253 |
| −0.18 | −0.1582 | −0.0606 | −0.0209 |
| −0.16 | −0.1275 | −0.0491 | −0.0168 |
| −0.14 | −0.0995 | −0.0385 | −0.0130 |
| −0.12 | −0.0744 | −0.0290 | −0.0096 |
| −0.10 | −0.0526 | −0.0205 | −0.0067 |
| −0.08 | −0.0342 | −0.0134 | −0.0043 |
| −0.06 | −0.0195 | −0.0077 | −0.0024 |
| −0.04 | −0.0087 | −0.0034 | −0.0011 |
| −0.02 | −0.0021 | −0.0008 | −0.0002 |
| 0.00 | 0.0001 | 0.0001 | 0.0001 |
| 0.02 | −0.0021 | −0.0008 | −0.0002 |
| 0.04 | −0.0087 | −0.0034 | −0.0011 |
| 0.06 | −0.0195 | −0.0077 | −0.0024 |
| 0.08 | −0.0342 | −0.0134 | −0.0043 |
| 0.10 | −0.0526 | −0.0205 | −0.0067 |
| 0.12 | −0.0744 | −0.0290 | −0.0096 |
| 0.14 | −0.0995 | −0.0385 | −0.0130 |
| 0.16 | −0.1275 | −0.0491 | −0.0168 |
| 0.18 | −0.1582 | −0.0606 | −0.0209 |
| 0.20 | −0.1915 | −0.0726 | −0.0253 |
| 0.22 | −0.2268 | −0.0849 | −0.0300 |
| 0.24 | −0.2637 | −0.0974 | −0.0348 |

Its rise is its mean move away from the gap at ±0.04 Å⁻¹, and a parabola has m/mₑ = 3.81 eV Å² × k² over that rise. These masses are the fitted series' at this one point, and the next section's average over all the warm carriers.

| Along | Rise (meV) | Mass (mₑ) |
| --- | --- | --- |
| [−1 0 0] | 8.80 | 0.69 |
| [1 2 0] | 3.50 | 1.7 |
| [−1 0 2] | 1.20 | 5.1 |

The band at the electrons' edge, in eV from that edge, through k = (0, 0.5, 0.5):

| Distance (Å⁻¹) | Along [−1 0 0] | Along [−1 −2 0] | Along [1 0 −2] |
| --- | --- | --- | --- |
| −0.24 | 0.1645 | 0.0774 | 0.0561 |
| −0.22 | 0.1407 | 0.0680 | 0.0497 |
| −0.20 | 0.1182 | 0.0585 | 0.0432 |
| −0.18 | 0.0972 | 0.0492 | 0.0366 |
| −0.16 | 0.0778 | 0.0402 | 0.0301 |
| −0.14 | 0.0602 | 0.0317 | 0.0239 |
| −0.12 | 0.0446 | 0.0239 | 0.0181 |
| −0.10 | 0.0312 | 0.0169 | 0.0129 |
| −0.08 | 0.0200 | 0.0110 | 0.0084 |
| −0.06 | 0.0113 | 0.0062 | 0.0048 |
| −0.04 | 0.0050 | 0.0027 | 0.0021 |
| −0.02 | 0.0012 | 0.0006 | 0.0004 |
| 0.00 | −0.0001 | −0.0001 | −0.0001 |
| 0.02 | 0.0012 | 0.0006 | 0.0004 |
| 0.04 | 0.0050 | 0.0027 | 0.0021 |
| 0.06 | 0.0113 | 0.0062 | 0.0048 |
| 0.08 | 0.0200 | 0.0110 | 0.0084 |
| 0.10 | 0.0312 | 0.0169 | 0.0129 |
| 0.12 | 0.0446 | 0.0239 | 0.0181 |
| 0.14 | 0.0602 | 0.0317 | 0.0239 |
| 0.16 | 0.0778 | 0.0402 | 0.0301 |
| 0.18 | 0.0972 | 0.0492 | 0.0366 |
| 0.20 | 0.1182 | 0.0585 | 0.0432 |
| 0.22 | 0.1407 | 0.0680 | 0.0497 |
| 0.24 | 0.1645 | 0.0774 | 0.0561 |

Its rises and masses are found in the same way.

| Along | Rise (meV) | Mass (mₑ) |
| --- | --- | --- |
| [−1 0 0] | 5.10 | 1.2 |
| [−1 −2 0] | 2.80 | 2.2 |
| [1 0 −2] | 2.20 | 2.8 |

### Effective masses

The mass that counts for conduction averages over every valley and band that the carriers occupy. With one time τ between collisions, σ = ne²τ/m, so the calculated σ/τ and n give the tensor 1/m without any knowledge of τ.

For holes at 300 K, BoltzTraP2 returned these densities and conductivities, with σ/τ in 10¹⁶ S/(m s):

| Fermi level into the band (eV) | Holes per cm³ | xx | xy | xz | yy | yz | zz |
| --- | --- | --- | --- | --- | --- | --- | --- |
| −0.220 | 1.18×10¹⁶ | 0.0439 | 0.0000 | 0.0007 | 0.0036 | 0.0000 | 0.0159 |
| −0.200 | 2.56×10¹⁶ | 0.0951 | 0.0000 | 0.0016 | 0.0079 | 0.0000 | 0.0344 |
| −0.180 | 5.54×10¹⁶ | 0.2061 | 0.0000 | 0.0035 | 0.0171 | 0.0000 | 0.0745 |
| −0.160 | 1.20×10¹⁷ | 0.4467 | 0.0000 | 0.0076 | 0.0370 | 0.0000 | 0.1614 |
| −0.140 | 2.60×10¹⁷ | 0.9676 | 0.0000 | 0.0165 | 0.0801 | 0.0000 | 0.3495 |
| −0.120 | 5.63×10¹⁷ | 2.0943 | 0.0000 | 0.0356 | 0.1734 | 0.0000 | 0.7565 |
| −0.100 | 1.22×10¹⁸ | 4.5253 | 0.0001 | 0.0769 | 0.3742 | 0.0000 | 1.6345 |
| −0.080 | 2.62×10¹⁸ | 9.7435 | 0.0001 | 0.1655 | 0.8041 | 0.0000 | 3.5183 |
| −0.060 | 5.60×10¹⁸ | 20.8221 | 0.0003 | 0.3529 | 1.7105 | 0.0000 | 7.5143 |
| −0.040 | 1.18×10¹⁹ | 43.8325 | 0.0005 | 0.7396 | 3.5671 | 0.0001 | 15.7995 |
| −0.020 | 2.42×10¹⁹ | 89.7108 | 0.0008 | 1.5008 | 7.1650 | 0.0002 | 32.2619 |
| 0.000 | 4.75×10¹⁹ | 175.2320 | 0.0008 | 2.8851 | 13.5141 | 0.0005 | 62.7598 |
| +0.020 | 8.76×10¹⁹ | 320.4940 | 0.0003 | 5.1344 | 23.2841 | 0.0009 | 114.0460 |

Between those rows, the 1.0×10¹⁷ holes per cm³ of a net doping of 10¹⁷ have this σ/τ, in the same unit:

```
    0.3722     0.0000     0.0063
    0.0000     0.0308     0.0000
    0.0063     0.0000     0.1345
```

Dividing by ne²/mₑ = 0.2818, also in that unit, gives 1/m in 1/mₑ:

```
    1.321     0.000     0.022
    0.000     0.109     0.000
    0.022     0.000     0.477
```

Its principal masses are 0.76 along [1 0 0], 2.1 along [1 2 0] and 9.1 along [1 0 −2]. The conductivity mass of grains side by side is their harmonic mean, 1.57 mₑ. The Fermi level lies 0.165 eV from the edge, inside the gap, where one parabolic band of free electrons would hold 4.29×10¹⁶ per cm³. The density-of-states mass is therefore (1.00×10¹⁷/4.29×10¹⁶)^(2/3) = 1.76 mₑ.

With four different tenths of the k-points left out of the fit, though never the two at the edges, the conductivity mass is 1.573, 1.573, 1.572 and 1.573. Its largest change, 0.0012 mₑ, is taken as the error from the sampling.

For electrons at 300 K, BoltzTraP2 returned these densities and conductivities, with σ/τ in 10¹⁶ S/(m s):

| Fermi level into the band (eV) | Electrons per cm³ | xx | xy | xz | yy | yz | zz |
| --- | --- | --- | --- | --- | --- | --- | --- |
| −0.260 | 1.01×10¹⁶ | 0.0050 | 0.0000 | 0.0004 | 0.0010 | 0.0000 | 0.0019 |
| −0.240 | 2.19×10¹⁶ | 0.0107 | 0.0000 | 0.0008 | 0.0021 | 0.0000 | 0.0042 |
| −0.220 | 4.75×10¹⁶ | 0.0233 | 0.0000 | 0.0017 | 0.0046 | 0.0000 | 0.0092 |
| −0.200 | 1.03×10¹⁷ | 0.0505 | 0.0000 | 0.0037 | 0.0100 | 0.0000 | 0.0198 |
| −0.180 | 2.23×10¹⁷ | 0.1094 | 0.0000 | 0.0079 | 0.0216 | 0.0000 | 0.0430 |
| −0.160 | 4.83×10¹⁷ | 0.2371 | 0.0000 | 0.0172 | 0.0467 | 0.0000 | 0.0932 |
| −0.140 | 1.05×10¹⁸ | 0.5136 | 0.0000 | 0.0372 | 0.1012 | 0.0000 | 0.2019 |
| −0.120 | 2.27×10¹⁸ | 1.1118 | 0.0000 | 0.0805 | 0.2189 | 0.0000 | 0.4367 |
| −0.100 | 4.91×10¹⁸ | 2.4026 | 0.0000 | 0.1737 | 0.4721 | 0.0001 | 0.9429 |
| −0.080 | 1.06×10¹⁹ | 5.1743 | −0.0001 | 0.3729 | 1.0123 | 0.0002 | 2.0266 |
| −0.060 | 2.29×10¹⁹ | 11.0637 | −0.0001 | 0.7918 | 2.1448 | 0.0004 | 4.3147 |
| −0.040 | 4.92×10¹⁹ | 23.3202 | −0.0003 | 1.6456 | 4.4360 | 0.0008 | 9.0138 |

Between those rows, the 1.0×10¹⁷ electrons per cm³ of a net doping of 10¹⁷ have this σ/τ, in the same unit:

```
    0.049076    -0.000001     0.003558
   -0.000001     0.009679     0.000002
    0.003558     0.000002     0.019294
```

Dividing by ne²/mₑ = 0.2818, also in that unit, gives 1/m in 1/mₑ:

```
    0.17416     0.00000     0.01263
    0.00000     0.03435     0.00001
    0.01263     0.00001     0.06847
```

Its principal masses are 5.7 along [1 0 0], 15 along [1 2 0] and 29 along [1 0 −2]. The conductivity mass of grains side by side is their harmonic mean, 10.8 mₑ. The Fermi level lies 0.201 eV from the edge, inside the gap, where one parabolic band of free electrons would hold 1.07×10¹⁶ per cm³. The density-of-states mass is therefore (1.00×10¹⁷/1.07×10¹⁶)^(2/3) = 4.45 mₑ.

With four different tenths of the k-points left out of the fit, though never the two at the edges, the conductivity mass is 10.83, 10.83, 10.83 and 10.83. Its largest change, 0.0021 mₑ, is taken as the error from the sampling. BoltzTraP2's four fits and sums, for both carriers, took 45 s on 4 CPUs (AMD EPYC).

Hotter carriers reach further from the edge, where a band is no longer a parabola and other valleys begin:

| Carriers | T (K) | Lightest | Middle | Heaviest | Conductivity mass | Density-of-states mass |
| --- | --- | --- | --- | --- | --- | --- |
| holes | 300 | 0.757 | 2.10 | 9.14 | 1.57 | 1.76 |
| holes | 600 | 0.832 | 2.54 | 17.2 | 1.81 | 2.16 |
| holes | 900 | 0.915 | 3.12 | 27.4 | 2.07 | 2.44 |
| electrons | 300 | 5.69 | 14.9 | 29.1 | 10.8 | 4.45 |
| electrons | 600 | 10.6 | over 30 | over 30 | 24.0 | 7.94 |
| electrons | 900 | 13.8 | over 30 | over 30 | over 30 | 9.41 |

### The undoped crystal

A band holds carriers as N = 2(m kT/2πħ²)^(3/2) levels at its edge would, with m the density-of-states mass above. Heat then excites nᵢ = √(N_c N_v) exp(−E_g/2kT) of each kind. The gap is 5.276 eV, as these bands have it, and is kept at its value for atoms at rest.

| T (K) | N_c (per cm³) | N_v (per cm³) | E_g/2kT | nᵢ (per cm³) | Fermi level above the valence top (eV) |
| --- | --- | --- | --- | --- | --- |
| 300 | 2.36×10²⁰ | 5.85×10¹⁹ | 102.03 | 5.71×10⁻²⁵ | 2.620 |
| 600 | 1.59×10²¹ | 2.26×10²⁰ | 51.02 | 0.0417 | 2.587 |
| 900 | 3.76×10²¹ | 4.97×10²⁰ | 34.01 | 2.32×10⁶ | 2.559 |

### The Hall effect

With one kind of carrier alone, a Hall measurement gives n/r in place of the carriers' density n. With one time between collisions, the factor r is 1 for a single parabolic band, and departs from it where bands are warped or where light and heavy carriers conduct together. The sums were taken on a mesh of 105×99×63. For each carrier, S is the sum of v²(−∂f/∂E) along an axis, in 1/mₑ, and A is that of the slopes times the band's curvature in the plane of two axes, in 1/mₑ². For a field along axis 3, r₃ = A₁₂/(S₁S₂), and likewise for the others. None is given where the carriers would have to move along an axis with a mass over 3, since they would hop. A time that changes with energy would raise r. The fit and these sums took 48 s on 16 CPUs (AMD EPYC).

For holes, axes 1, 2 and 3 lie along [−1 0 0], [−1 −2 0] and [1 0 −2].

| T (K) | Per cm³ | S₁ | S₂ | S₃ | A₂₃ | A₁₃ | A₁₂ | r₃ |
| --- | --- | --- | --- | --- | --- | --- | --- | --- |
| 300 | 10¹⁷ | 1.322 | 0.4766 | 0.1094 | 0.05208 | 0.1533 | 0.6261 | 0.99 |
| 300 | 10¹⁹ | 1.319 | 0.4747 | 0.1076 | 0.05091 | 0.1507 | 0.6219 | 0.99 |
| 300 | 10²⁰ | 1.296 | 0.4595 | 0.09238 | 0.04163 | 0.1301 | 0.5889 | 0.99 |
| 600 | 10¹⁷ | 1.202 | 0.3938 | 0.05798 | 0.02271 | 0.08324 | 0.4564 | 0.96 |
| 600 | 10¹⁹ | 1.200 | 0.3929 | 0.05740 | 0.02238 | 0.08245 | 0.4544 | 0.96 |
| 600 | 10²⁰ | 1.189 | 0.3847 | 0.05253 | 0.01962 | 0.07582 | 0.4377 | 0.96 |
| 900 | 10¹⁷ | 1.093 | 0.3203 | 0.03643 | 0.01133 | 0.04948 | 0.3256 | 0.93 |
| 900 | 10¹⁹ | 1.092 | 0.3197 | 0.03622 | 0.01122 | 0.04916 | 0.3245 | 0.93 |
| 900 | 10²⁰ | 1.085 | 0.3144 | 0.03438 | 0.01023 | 0.04642 | 0.3149 | 0.92 |

### Limits

A mass's error bar is its largest change when a tenth of the k-points is left out of the fit. That covers the sampling alone, and not the functional or the model. Along [1 0 −2] the holes' mass is over 3, so their motion that way would be by hopping, and band transport's values along it aren't to be believed. Spin–orbit coupling is left out of S16, though heavy elements make up much of a band edge in the run that relaxed the cell, so that side's mass is uncertain. Spin–orbit coupling is left out, though it's strong in the open f shell of Gd. So the moments are of spin alone, and wherever f states carry the current these values may be off by far more than their error bars. Any open shell's filling is the one in which the run settled, and wasn't compared with others. No Boltzmann mobility is given. Moments that heat has disordered would scatter the carriers and change their bands, which this calculation leaves out. Whether the crystal can be doped is a question for its defects.

## Thermoelectric transport in KGdAl8O14 (S16)

The bands are VASP's, in r²SCAN, with a Hubbard U where the polymorph has one.

The values are those of state S16, which stands for the polymorph. The bands, and any rates of scattering, are those of the calculation of the carriers.

### From the bands alone

The Seebeck coefficient S is the mean entropy that a carrier takes with it, over its charge. It depends on how the time between collisions changes with energy, and not on its size, so with few carriers, all of one kind, the bands nearly settle it. Rigid bands are filled to each doping. Two simple models show how much it hangs on the scattering: one time for all carriers, and a rate in proportion to the density of states, as sound waves give. σ/τ is the conductivity for each second of that one time. A mean S is tr(σS)/tr σ, in which each direction counts by its conductivity, so off-diagonal terms can put it outside the three entries shown. The second model's rate can turn the sign of S, which is that model's doing and no prediction. Where heat excites about as many carriers as the doping gives, electrons and holes cancel in S, which then hangs on the gap and on the ratio of their times.

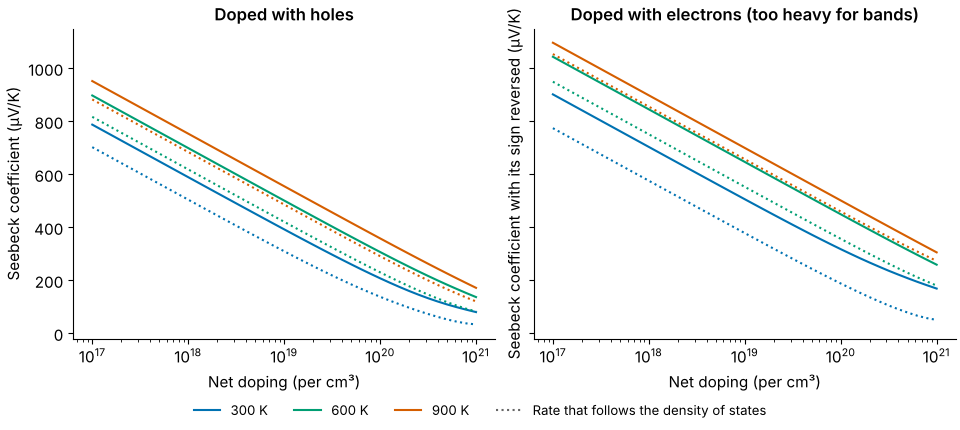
The Seebeck coefficient of KGdAl8O14 (S16) from its bands alone, for grains side by side. Solid lines give every carrier the same time between collisions, and dotted ones a rate of scattering in proportion to the density of states. Where the carriers are too heavy for bands, the values are only formal.

With holes, BoltzTraP2's sums give the following, with S in μV/K:

| T (K) | Net doping per cm³ | Fermi level into the band (eV) | S xx | S yy | S zz | Mean S | Mean S in the second model | σ/τ (S/(m s)) |
| --- | --- | --- | --- | --- | --- | --- | --- | --- |
| 300 | 10¹⁷ | −0.165 | +792 | +741 | +785 | +788 | +703 | 1.79×10¹⁵ |
| 300 | 3×10¹⁷ | −0.136 | +698 | +647 | +691 | +693 | +608 | 5.37×10¹⁵ |
| 300 | 10¹⁸ | −0.105 | +594 | +543 | +587 | +589 | +504 | 1.79×10¹⁶ |
| 300 | 3×10¹⁸ | −0.076 | +500 | +449 | +493 | +495 | +411 | 5.37×10¹⁶ |
| 300 | 10¹⁹ | −0.044 | +397 | +346 | +390 | +393 | +310 | 1.79×10¹⁷ |
| 300 | 3×10¹⁹ | −0.014 | +306 | +253 | +299 | +301 | +223 | 5.32×10¹⁷ |
| 300 | 10²⁰ | +0.025 | +212 | +155 | +206 | +208 | +138 | 1.73×10¹⁸ |
| 300 | 3×10²⁰ | +0.071 | +140 | +77 | +132 | +136 | +76 | 4.94×10¹⁸ |
| 300 | 10²¹ | +0.148 | +84 | +24 | +73 | +80 | +34 | 1.47×10¹⁹ |
| 600 | 10¹⁷ | −0.399 | +905 | +825 | +885 | +898 | +817 | 1.55×10¹⁵ |
| 600 | 3×10¹⁷ | −0.342 | +810 | +730 | +791 | +803 | +722 | 4.66×10¹⁵ |
| 600 | 10¹⁸ | −0.280 | +707 | +627 | +687 | +699 | +619 | 1.55×10¹⁶ |
| 600 | 3×10¹⁸ | −0.223 | +612 | +532 | +592 | +605 | +524 | 4.66×10¹⁶ |
| 600 | 10¹⁹ | −0.161 | +509 | +428 | +489 | +501 | +421 | 1.55×10¹⁷ |
| 600 | 3×10¹⁹ | −0.103 | +415 | +335 | +395 | +408 | +328 | 4.64×10¹⁷ |
| 600 | 10²⁰ | −0.036 | +315 | +234 | +294 | +307 | +230 | 1.53×10¹⁸ |
| 600 | 3×10²⁰ | +0.031 | +228 | +147 | +206 | +221 | +150 | 4.45×10¹⁸ |
| 600 | 10²¹ | +0.125 | +144 | +69 | +118 | +137 | +82 | 1.37×10¹⁹ |
| 900 | 10¹⁷ | −0.660 | +960 | +889 | +933 | +952 | +883 | 1.36×10¹⁵ |
| 900 | 3×10¹⁷ | −0.575 | +865 | +794 | +838 | +857 | +788 | 4.09×10¹⁵ |
| 900 | 10¹⁸ | −0.482 | +761 | +690 | +734 | +753 | +684 | 1.36×10¹⁶ |
| 900 | 3×10¹⁸ | −0.396 | +667 | +596 | +640 | +659 | +590 | 4.08×10¹⁶ |
| 900 | 10¹⁹ | −0.303 | +563 | +492 | +536 | +555 | +486 | 1.36×10¹⁷ |
| 900 | 3×10¹⁹ | −0.217 | +469 | +398 | +442 | +461 | +392 | 4.07×10¹⁷ |
| 900 | 10²⁰ | −0.120 | +366 | +297 | +339 | +358 | +291 | 1.35×10¹⁸ |
| 900 | 3×10²⁰ | −0.028 | +275 | +209 | +247 | +267 | +204 | 3.95×10¹⁸ |
| 900 | 10²¹ | +0.090 | +179 | +130 | +150 | +172 | +121 | 1.23×10¹⁹ |

With four different tenths of the k-points left out of the fit, the mean S at 300 K and 10¹⁹ holes per cm³ is +392.6, +392.6, +392.5 and +392.6.

With electrons, which are too heavy for band transport, so that these are formal values, BoltzTraP2's sums give the following, with S in μV/K:

| T (K) | Net doping per cm³ | Fermi level into the band (eV) | S xx | S yy | S zz | Mean S | Mean S in the second model | σ/τ (S/(m s)) |
| --- | --- | --- | --- | --- | --- | --- | --- | --- |
| 300 | 10¹⁷ | −0.201 | −928 | −837 | −871 | −902 | −774 | 2.60×10¹⁴ |
| 300 | 3×10¹⁷ | −0.172 | −833 | −743 | −776 | −807 | −680 | 7.80×10¹⁴ |
| 300 | 10¹⁸ | −0.141 | −729 | −639 | −672 | −703 | −576 | 2.60×10¹⁵ |
| 300 | 3×10¹⁸ | −0.113 | −635 | −544 | −578 | −609 | −481 | 7.78×10¹⁵ |
| 300 | 10¹⁹ | −0.082 | −532 | −441 | −475 | −506 | −378 | 2.58×10¹⁶ |
| 300 | 3×10¹⁹ | −0.053 | −440 | −349 | −382 | −414 | −286 | 7.59×10¹⁶ |
| 300 | 10²⁰ | −0.021 | −344 | −251 | −285 | −318 | −188 | 2.39×10¹⁷ |
| 300 | 3×10²⁰ | +0.009 | −266 | −169 | −203 | −240 | −109 | 6.33×10¹⁷ |
| 300 | 10²¹ | +0.045 | −193 | −92 | −123 | −169 | −51 | 1.65×10¹⁸ |
| 600 | 10¹⁷ | −0.500 | −1062 | −966 | −995 | −1044 | −949 | 1.17×10¹⁴ |
| 600 | 3×10¹⁷ | −0.443 | −968 | −871 | −900 | −949 | −855 | 3.52×10¹⁴ |
| 600 | 10¹⁸ | −0.381 | −864 | −767 | −797 | −845 | −751 | 1.17×10¹⁵ |
| 600 | 3×10¹⁸ | −0.324 | −769 | −672 | −702 | −751 | −656 | 3.52×10¹⁵ |
| 600 | 10¹⁹ | −0.262 | −666 | −569 | −598 | −647 | −553 | 1.17×10¹⁶ |
| 600 | 3×10¹⁹ | −0.205 | −571 | −474 | −504 | −552 | −459 | 3.50×10¹⁶ |
| 600 | 10²⁰ | −0.142 | −468 | −371 | −401 | −449 | −357 | 1.16×10¹⁷ |
| 600 | 3×10²⁰ | −0.085 | −375 | −278 | −308 | −357 | −267 | 3.40×10¹⁷ |
| 600 | 10²¹ | −0.019 | −276 | −180 | −210 | −259 | −180 | 1.06×10¹⁸ |
| 900 | 10¹⁷ | −0.817 | −1107 | −1037 | −1056 | −1097 | −1054 | 8.42×10¹³ |
| 900 | 3×10¹⁷ | −0.732 | −1013 | −942 | −961 | −1002 | −959 | 2.53×10¹⁴ |
| 900 | 10¹⁸ | −0.639 | −909 | −838 | −857 | −898 | −855 | 8.42×10¹⁴ |
| 900 | 3×10¹⁸ | −0.553 | −814 | −744 | −763 | −803 | −761 | 2.52×10¹⁵ |
| 900 | 10¹⁹ | −0.460 | −711 | −640 | −659 | −700 | −657 | 8.41×10¹⁵ |
| 900 | 3×10¹⁹ | −0.375 | −616 | −546 | −564 | −605 | −563 | 2.52×10¹⁶ |
| 900 | 10²⁰ | −0.281 | −512 | −442 | −461 | −502 | −460 | 8.38×10¹⁶ |
| 900 | 3×10²⁰ | −0.195 | −418 | −349 | −367 | −407 | −368 | 2.49×10¹⁷ |
| 900 | 10²¹ | −0.099 | −316 | −249 | −266 | −306 | −273 | 8.06×10¹⁷ |

With four different tenths of the k-points left out of the fit, the mean S at 300 K and 10¹⁹ electrons per cm³ is −506.1, −506.1, −506.1 and −506.0.

### Limits

The error bar on a Seebeck coefficient from the bands alone is its largest change when a tenth of the k-points is left out of the fit. That covers the sampling alone, and not the functional or the model. Along [1 0 −2] the holes' mass is over 3, so their motion that way would be by hopping, and band transport's values along it aren't to be believed. Spin–orbit coupling is left out of S16, though heavy elements make up much of a band edge in the run that relaxed the cell, so that side's mass is uncertain. U − J is 4.4 eV on Gd f, as fixed by linear response in this compound. The moments were started parallel, which needn't be the lowest order, and the cell ended with 7.0 μB. That state is kept at every temperature. That parts the two spins' edges by 17 meV for holes and 53 meV for electrons. Once heat disorders the moments both spins would count alike, which can double a band's effective density of states and add up to (k/e) ln 2 to the size of its Seebeck coefficient. Spin–orbit coupling is left out, though it's strong in the open f shell of Gd. So the moments are of spin alone, and wherever f states carry the current these values may be off by far more than their error bars. Any open shell's filling is the one in which the run settled, and wasn't compared with others. No power factor is given. Moments that heat has disordered would scatter the carriers and change their bands, which this calculation leaves out. The electrons are so heavy that they may hop, and the Seebeck coefficient of a band then doesn't apply. The bands are taken as rigid, and as they are at 0 K. Whether the crystal can be doped so far, or survives these temperatures, isn't decided here.
